# Simulated properties of KRb4Mg9Au4H27, polymorph S8

The nominal charges in KRb4Mg9Au4H27 are K +1, Rb +1, Mg +2, Au +1 and H -1. A structure search gave the polymorphs and their orderings their names. “The learned potential” is the interatomic potential of that search. Our DFT code, like VASP, is a plane-wave DFT code. These logs supplement a report on the compound, whose other calculations supply the inputs that aren't derived here.

S8, an ordered state, as relaxed in r²SCAN+rVV10 with no U, in fractional coordinates:
P1; a 8.793, b 9.200, c 9.490, α 96.2, β 115.0, γ 101.3
K 0.847 0.069 0.478
Rb 0.497 0.500 0.695
Rb 0.276 0.127 0.348
Rb 0.679 0.278 0.105
Rb 0.100 0.410 0.888
Mg 0.572 0.832 0.009
Mg 0.913 0.823 0.015
Mg 0.250 0.842 0.018
Mg 0.825 0.691 0.259
Mg 0.160 0.681 0.260
Mg 0.495 0.687 0.269
Mg 0.208 0.783 0.628
Mg 0.653 0.895 0.721
Mg 0.867 0.749 0.645
H 0.710 0.687 0.024
H 0.461 0.800 0.771
H 0.758 0.958 0.975
H 0.059 0.683 0.028
H 0.841 0.536 0.661
H 0.110 0.968 0.035
H 0.383 0.688 0.022
H 0.000 0.257 0.345
H 0.452 0.976 0.029
H 0.952 0.554 0.243
H 0.756 0.340 0.859
H 0.011 0.839 0.243
H 0.292 0.545 0.243
H 0.612 0.243 0.362
H 0.354 0.836 0.248
H 0.628 0.556 0.249
H 0.368 0.299 0.870
H 0.682 0.838 0.244
H 0.547 0.030 0.577
H 0.159 0.556 0.638
H 0.282 0.760 0.477
H 0.771 0.740 0.795
H 0.872 0.957 0.710
H 0.619 0.748 0.509
H 0.120 0.780 0.783
H 0.197 0.993 0.585
H 0.950 0.761 0.490
Au 0.727 0.393 0.505
Au 0.071 0.410 0.484
Au 0.289 0.143 0.732
Au 0.652 0.187 0.718
K has 4 H at 2.48–2.79 Å; Rb has 7 H at 2.66–3.13 Å; Mg has 6 H at 1.81–2.17 Å; Au has 2 H at 1.63–1.66 Å.
By those neighbours, no two K share an anion; the Rb polyhedra share corners and edges with one another and form chains; the Mg polyhedra share corners, edges and faces with one another and form sheets; no two Au share an anion. All the bonds between cations and anions together form a three-dimensional network.

A calculation below may use another cell or other axes, or relax the structure again.

## Charges and bonding of KRb4Mg9Au4H27 in polymorph S8

It is one ordered structure, in space group P1.

Bader's analysis divides space at the surfaces across which the electron density has no gradient, so that each nucleus has a basin. The basins were found in the density of all electrons, rebuilt from the projector-augmented waves, with the weights of Yu and Trinkle in critic2. The smooth valence density was then added up in them, since a grid can't resolve the cusps at the nuclei.

The cell has 45 atoms, and these vectors in Å, which fix the axes x, y and z and all fractional coordinates: a₁ = (8.7927, 0.0013, -0.0074); a₂ = (-1.8068, 9.0210, 0.0302); a₃ = (-4.0049, -1.8820, 8.3953). The density is that of r²SCAN+rVV10 in VASP at 600 eV, on a 2×2×2 mesh of k-points, and is tabulated on a grid of 150×160×160 points.

```
       N       E                     dE             d eps       ncg     rms          rms(c)
DAV:   1     0.208187733939E+04    0.20819E+04   -0.79133E+04  2224   0.143E+03
DAV:   2     0.654322555217E+02   -0.20164E+04   -0.18493E+04  2752   0.527E+02
DAV:   3    -0.420720815986E+03   -0.48615E+03   -0.46355E+03  3624   0.331E+02
DAV:   4    -0.479469431035E+03   -0.58749E+02   -0.57960E+02  3560   0.157E+02
DAV:   5    -0.484977860780E+03   -0.55084E+01   -0.54962E+01  3544   0.408E+01
DAV:   6    -0.486175138075E+03   -0.11973E+01   -0.11966E+01  3760   0.131E+01    0.216E+02
DAV:   7    -0.419468622237E+03    0.66707E+02   -0.18726E+01  3200   0.359E+01    0.103E+02
DAV:   8    -0.416016274054E+03    0.34523E+01   -0.48584E+00  3968   0.117E+01    0.231E+01
DAV:   9    -0.415108318775E+03    0.90796E+00   -0.80323E-01  3880   0.555E+00    0.205E+01
DAV:  10    -0.409649176802E+03    0.54591E+01   -0.10570E+01  3784   0.282E+01    0.156E+01
DAV:  11    -0.409353803061E+03    0.29537E+00   -0.37831E+00  3440   0.806E+00    0.151E+01
DAV:  12    -0.408882380710E+03    0.47142E+00   -0.99429E-01  3632   0.117E+01    0.621E+00
DAV:  13    -0.408507010366E+03    0.37537E+00   -0.85735E-01  3208   0.440E+00    0.155E+00
DAV:  14    -0.408540078514E+03   -0.33068E-01   -0.21123E-01  3600   0.190E+00    0.190E+00
DAV:  15    -0.408542758439E+03   -0.26799E-02   -0.93738E-03  3784   0.758E-01    0.153E+00
DAV:  16    -0.408547864780E+03   -0.51063E-02   -0.23601E-02  3704   0.119E+00    0.188E+00
DAV:  17    -0.408544347438E+03    0.35173E-02   -0.28416E-02  3768   0.172E+00    0.135E+00
DAV:  18    -0.408543184896E+03    0.11625E-02   -0.16945E-02  3704   0.855E-01    0.768E-01
DAV:  19    -0.408542889631E+03    0.29526E-03   -0.17192E-03  3704   0.287E-01    0.585E-01
DAV:  20    -0.408542846607E+03    0.43024E-04   -0.50148E-04  3704   0.260E-01    0.406E-01
DAV:  21    -0.408543109907E+03   -0.26330E-03   -0.83604E-04  3200   0.247E-01    0.199E-01
DAV:  22    -0.408543457564E+03   -0.34766E-03   -0.67410E-04  3616   0.152E-01    0.125E-01
DAV:  23    -0.408543450571E+03    0.69927E-05   -0.53089E-05  2656   0.536E-02
   1 F= -.40854345E+03 E0= -.40854345E+03  d E =-.381708E-13
```

This is critic2's table, with the atoms in order of atomic number. Volumes are in bohr³, each of 0.14818 Å³. The last column has the valence electrons in each basin, and the columns cp, ncp and mult, which label the sites, aren't used. Nor are Pop and Lap, the sums of the whole density and its Laplacian, which the cusps spoil.

```
* Integrated atomic properties
# Integrable properties 1 to 4
# Id   cp   ncp   Name  Z   mult     Volume            Pop             Lap          electrons
  1    1    1      H    1   --   9.13450908E+01  1.83168198E+00 -3.93818572E-01  1.81375260E+00
  2    2    2      H    1   --   8.75174525E+01  1.83479811E+00  1.05410641E-01  1.81793685E+00
  3    3    3      H    1   --   1.10073543E+02  1.83046121E+00  1.46970827E-01  1.81367103E+00
  4    4    4      H    1   --   8.77184897E+01  1.83414697E+00 -1.04448626E-01  1.81660231E+00
  5    5    5      H    1   --   5.72953819E+01  1.38094442E+00 -1.55384642E-01  1.37488059E+00
  6    6    6      H    1   --   1.20193650E+02  1.80579912E+00  2.56045247E-01  1.78883096E+00
  7    7    7      H    1   --   9.22160363E+01  1.82940983E+00  2.22416585E-01  1.81291508E+00
  8    8    8      H    1   --   8.17883728E+01  1.28623855E+00 -4.47660176E-01  1.28654606E+00
  9    9    9      H    1   --   1.07526524E+02  1.80242953E+00  2.61155487E-01  1.78586828E+00
  10   10   10     H    1   --   9.27493720E+01  1.78038568E+00  1.46001323E-01  1.76358740E+00
  11   11   11     H    1   --   7.11327811E+01  1.25731839E+00 -1.20075556E+00  1.25768064E+00
  12   12   12     H    1   --   8.97802356E+01  1.83290689E+00  1.87793722E-01  1.81539751E+00
  13   13   13     H    1   --   1.31963201E+02  1.81230177E+00  2.49493085E-01  1.79594057E+00
  14   14   14     H    1   --   7.29754399E+01  1.26406708E+00 -9.59536317E-01  1.26441125E+00
  15   15   15     H    1   --   9.13030573E+01  1.83028198E+00 -4.65443329E-01  1.81309794E+00
  16   16   16     H    1   --   1.01187780E+02  1.79179224E+00 -2.61481322E-01  1.77477913E+00
  17   17   17     H    1   --   7.73598893E+01  1.27996660E+00  2.49013516E-01  1.28029895E+00
  18   18   18     H    1   --   8.89618358E+01  1.83561361E+00 -1.54203083E-01  1.81905839E+00
  19   19   19     H    1   --   6.07175313E+01  1.33408909E+00 -1.74667641E-01  1.32905476E+00
  20   20   20     H    1   --   5.96172306E+01  1.37519031E+00 -2.02204924E-01  1.37090274E+00
  21   21   21     H    1   --   8.95308226E+01  1.79893591E+00  6.56836152E-01  1.78068320E+00
  22   22   22     H    1   --   7.26278841E+01  1.83616091E+00 -1.46571789E+00  1.81485597E+00
  23   23   23     H    1   --   9.37327757E+01  1.77933418E+00 -7.56700686E-01  1.76460217E+00
  24   24   24     H    1   --   9.49344933E+01  1.82131331E+00 -7.37528791E-02  1.80665497E+00
  25   25   25     H    1   --   8.68457022E+01  1.83041793E+00 -6.89209487E-01  1.81171613E+00
  26   26   26     H    1   --   5.94591218E+01  1.36646272E+00  1.54842684E-02  1.36141134E+00
  27   27   27     H    1   --   8.40461006E+01  1.83566485E+00 -6.25951108E-01  1.81661402E+00
  28   28   28     Mg   12  --   4.17425092E+01  1.03084733E+01  3.87840730E-01  3.95709691E-01
  29   29   29     Mg   12  --   4.00289842E+01  1.02797656E+01  8.81147811E-01  3.94512656E-01
  30   30   30     Mg   12  --   4.15240967E+01  1.03087574E+01 -3.20071328E-01  3.92785141E-01
  31   31   31     Mg   12  --   4.04338700E+01  1.02543526E+01  6.00561702E-02  3.94956533E-01
  32   32   32     Mg   12  --   4.11822832E+01  1.04044308E+01 -3.50507575E-01  3.94189178E-01
  33   33   33     Mg   12  --   4.27056526E+01  1.05413722E+01 -2.71299266E-01  3.90829171E-01
  34   34   34     Mg   12  --   4.23196270E+01  1.03036671E+01  4.01761652E-01  3.73781736E-01
  35   35   35     Mg   12  --   4.18394996E+01  1.03646636E+01  4.16254698E+00  3.73543787E-01
  36   36   36     Mg   12  --   4.07738895E+01  1.04785630E+01  1.72143101E+00  3.83070346E-01
  37   37   37     K    19  --   1.43621208E+02  1.80968699E+01  1.66162689E+00  8.18676916E+00
  38   38   38     Rb   37  --   1.79347001E+02  3.52509940E+01 -3.06010200E+00  8.19439738E+00
  39   39   39     Rb   37  --   2.06302104E+02  3.47497895E+01  1.36410922E+01  8.16971151E+00
  40   40   40     Rb   37  --   1.93601897E+02  3.51820919E+01 -8.65141322E+00  8.17632099E+00
  41   41   41     Rb   37  --   2.10406954E+02  3.58221194E+01  3.33395552E+00  8.16284933E+00
  42   42   42     Au   79  --   1.99823923E+02  8.07108154E+01  4.78673047E+00  1.91781937E+01
  43   43   43     Au   79  --   2.05587226E+02  7.51825754E+01 -8.25708993E+00  1.91965677E+01
  44   44   44     Au   79  --   2.24356967E+02  8.09426739E+01 -9.48404893E+00  1.92066662E+01
  45   45   45     Au   79  --   2.05076957E+02  9.00163258E+01  4.99065815E+00  1.92833953E+01
------------------------------------------------------------------------------------------------
  Sum                            4.49527444E+03  6.24296414E+02 -1.37996281E-11  1.66000000E+02
```

critic2 took 13.6 s, reading the grids included, with 16 threads (Intel(R) Xeon(R) Processor).

The basins hold 166.000 of the cell's 166 valence electrons, and fill 666.13 of its 666.13 Å³. An atom's charge is the valence count that the calculation gives it, less the electrons N in its basin. Its radius is that of a sphere of the basin's volume.

| Site | Atoms | Fractional position | Valence | N | Charge (e) | Volume (Å³) | Radius (Å) |
| --- | --- | --- | --- | --- | --- | --- | --- |
| K | 1 | 0.847 0.069 0.478 | 9 | 8.187 | +0.813 | 21.28 | 1.72 |
| Rb1 | 1 | 0.497 0.500 0.695 | 9 | 8.194 | +0.806 | 26.58 | 1.85 |
| Rb2 | 1 | 0.276 0.127 0.348 | 9 | 8.170 | +0.830 | 30.57 | 1.94 |
| Rb3 | 1 | 0.679 0.278 0.105 | 9 | 8.176 | +0.824 | 28.69 | 1.90 |
| Rb4 | 1 | 0.100 0.410 0.888 | 9 | 8.163 | +0.837 | 31.18 | 1.95 |
| Mg1 | 1 | 0.572 0.832 0.009 | 2 | 0.396 | +1.604 | 6.19 | 1.14 |
| Mg2 | 1 | 0.913 0.823 0.015 | 2 | 0.395 | +1.605 | 5.93 | 1.12 |
| Mg3 | 1 | 0.250 0.842 0.018 | 2 | 0.393 | +1.607 | 6.15 | 1.14 |
| Mg4 | 1 | 0.825 0.691 0.259 | 2 | 0.395 | +1.605 | 5.99 | 1.13 |
| Mg5 | 1 | 0.160 0.681 0.260 | 2 | 0.394 | +1.606 | 6.10 | 1.13 |
| Mg6 | 1 | 0.495 0.687 0.269 | 2 | 0.391 | +1.609 | 6.33 | 1.15 |
| Mg7 | 1 | 0.208 0.783 0.628 | 2 | 0.374 | +1.626 | 6.27 | 1.14 |
| Mg8 | 1 | 0.653 0.895 0.721 | 2 | 0.373 | +1.627 | 6.20 | 1.14 |
| Mg9 | 1 | 0.867 0.749 0.645 | 2 | 0.383 | +1.617 | 6.04 | 1.13 |
| H1 | 1 | 0.710 0.687 0.024 | 1 | 1.814 | -0.814 | 13.54 | 1.48 |
| H2 | 1 | 0.461 0.800 0.771 | 1 | 1.818 | -0.818 | 12.97 | 1.46 |
| H3 | 1 | 0.758 0.958 0.975 | 1 | 1.814 | -0.814 | 16.31 | 1.57 |
| H4 | 1 | 0.059 0.683 0.028 | 1 | 1.817 | -0.817 | 13.00 | 1.46 |
| H5 | 1 | 0.841 0.536 0.661 | 1 | 1.375 | -0.375 | 8.49 | 1.27 |
| H6 | 1 | 0.110 0.968 0.035 | 1 | 1.789 | -0.789 | 17.81 | 1.62 |
| H7 | 1 | 0.383 0.688 0.022 | 1 | 1.813 | -0.813 | 13.67 | 1.48 |
| H8 | 1 | 0.000 0.257 0.345 | 1 | 1.286 | -0.286 | 12.12 | 1.42 |
| H9 | 1 | 0.452 0.976 0.029 | 1 | 1.786 | -0.786 | 15.93 | 1.56 |
| H10 | 1 | 0.952 0.554 0.243 | 1 | 1.764 | -0.764 | 13.74 | 1.49 |
| H11 | 1 | 0.756 0.340 0.859 | 1 | 1.258 | -0.258 | 10.54 | 1.36 |
| H12 | 1 | 0.011 0.839 0.243 | 1 | 1.815 | -0.815 | 13.30 | 1.47 |
| H13 | 1 | 0.292 0.545 0.243 | 1 | 1.796 | -0.796 | 19.55 | 1.67 |
| H14 | 1 | 0.612 0.243 0.362 | 1 | 1.264 | -0.264 | 10.81 | 1.37 |
| H15 | 1 | 0.354 0.836 0.248 | 1 | 1.813 | -0.813 | 13.53 | 1.48 |
| H16 | 1 | 0.628 0.556 0.249 | 1 | 1.775 | -0.775 | 14.99 | 1.53 |
| H17 | 1 | 0.368 0.299 0.870 | 1 | 1.280 | -0.280 | 11.46 | 1.40 |
| H18 | 1 | 0.682 0.838 0.244 | 1 | 1.819 | -0.819 | 13.18 | 1.47 |
| H19 | 1 | 0.547 0.030 0.577 | 1 | 1.329 | -0.329 | 9.00 | 1.29 |
| H20 | 1 | 0.159 0.556 0.638 | 1 | 1.371 | -0.371 | 8.83 | 1.28 |
| H21 | 1 | 0.282 0.760 0.477 | 1 | 1.781 | -0.781 | 13.27 | 1.47 |
| H22 | 1 | 0.771 0.740 0.795 | 1 | 1.815 | -0.815 | 10.76 | 1.37 |
| H23 | 1 | 0.872 0.957 0.710 | 1 | 1.765 | -0.765 | 13.89 | 1.49 |
| H24 | 1 | 0.619 0.748 0.509 | 1 | 1.807 | -0.807 | 14.07 | 1.50 |
| H25 | 1 | 0.120 0.780 0.783 | 1 | 1.812 | -0.812 | 12.87 | 1.45 |
| H26 | 1 | 0.197 0.993 0.585 | 1 | 1.361 | -0.361 | 8.81 | 1.28 |
| H27 | 1 | 0.950 0.761 0.490 | 1 | 1.817 | -0.817 | 12.45 | 1.44 |
| Au1 | 1 | 0.727 0.393 0.505 | 19 | 19.178 | -0.178 | 29.61 | 1.92 |
| Au2 | 1 | 0.071 0.410 0.484 | 19 | 19.197 | -0.197 | 30.46 | 1.94 |
| Au3 | 1 | 0.289 0.143 0.732 | 19 | 19.207 | -0.207 | 33.25 | 1.99 |
| Au4 | 1 | 0.652 0.187 0.718 | 19 | 19.283 | -0.283 | 30.39 | 1.94 |

For an error bar the charges were found again in r²SCAN with lighter settings: 500 eV, a 2×2×2 mesh, a grid of 128×128×144 points and no rVV10.

```
* Integrated atomic properties
# Integrable properties 1 to 4
# Id   cp   ncp   Name  Z   mult     Volume            Pop             Lap          electrons
  1    1    1      H    1   --   9.14822258E+01  1.83115637E+00  5.03943161E-01  1.81313908E+00
  2    2    2      H    1   --   8.76882718E+01  1.83491939E+00  5.79843641E-01  1.81826778E+00
  3    3    3      H    1   --   1.09972601E+02  1.82902400E+00  1.01143712E+00  1.81242297E+00
  4    4    4      H    1   --   8.75544778E+01  1.83233368E+00  3.51471421E-02  1.81474734E+00
  5    5    5      H    1   --   5.67125110E+01  1.37614647E+00 -9.76240433E-01  1.37078702E+00
  6    6    6      H    1   --   1.20302169E+02  1.80492269E+00 -4.31596765E-01  1.78790178E+00
  7    7    7      H    1   --   9.21688934E+01  1.82808903E+00 -1.21428309E-01  1.81156000E+00
  8    8    8      H    1   --   8.14038937E+01  1.28454594E+00 -1.43896458E-01  1.28554129E+00
  9    9    9      H    1   --   1.07036609E+02  1.80070629E+00  1.28865821E-01  1.78412482E+00
  10   10   10     H    1   --   9.24125555E+01  1.77909961E+00 -2.07718500E-01  1.76224319E+00
  11   11   11     H    1   --   7.13049546E+01  1.25648470E+00 -1.17406885E+00  1.25734623E+00
  12   12   12     H    1   --   8.96890552E+01  1.83115413E+00  7.68014963E-03  1.81367990E+00
  13   13   13     H    1   --   1.31886125E+02  1.81152784E+00 -1.98581089E-01  1.79514851E+00
  14   14   14     H    1   --   7.30714728E+01  1.26359329E+00 -1.20511118E+00  1.26459100E+00
  15   15   15     H    1   --   9.12537589E+01  1.82921530E+00 -4.36453485E-02  1.81198905E+00
  16   16   16     H    1   --   1.00869157E+02  1.79032938E+00 -9.03241185E-02  1.77335402E+00
  17   17   17     H    1   --   7.70639985E+01  1.27803941E+00  1.35191970E-01  1.27893721E+00
  18   18   18     H    1   --   8.90307620E+01  1.83439485E+00 -5.69884516E-02  1.81786454E+00
  19   19   19     H    1   --   6.04055441E+01  1.33003185E+00 -1.93783014E-01  1.32578564E+00
  20   20   20     H    1   --   5.91651099E+01  1.37070690E+00  4.29680087E-01  1.36727766E+00
  21   21   21     H    1   --   8.99182842E+01  1.80090915E+00 -2.63223916E-02  1.78279505E+00
  22   22   22     H    1   --   7.27943529E+01  1.83718224E+00  1.02479521E+00  1.81585738E+00
  23   23   23     H    1   --   9.35193572E+01  1.77824465E+00  1.15934893E+00  1.76378379E+00
  24   24   24     H    1   --   9.53238556E+01  1.82304856E+00  1.60028107E+00  1.80849964E+00
  25   25   25     H    1   --   8.72401723E+01  1.83199267E+00  4.14311420E-01  1.81334991E+00
  26   26   26     H    1   --   5.88031743E+01  1.36070658E+00  4.18115817E-01  1.35650261E+00
  27   27   27     H    1   --   8.43349158E+01  1.83677894E+00 -1.75119100E+00  1.81784677E+00
  28   28   28     Mg   12  --   4.22433237E+01  1.02350594E+01 -8.05499053E-01  3.99153404E-01
  29   29   29     Mg   12  --   4.04851889E+01  1.02757410E+01 -6.56277634E-01  3.97714640E-01
  30   30   30     Mg   12  --   4.20247213E+01  1.04148845E+01  9.73030954E-01  3.96374106E-01
  31   31   31     Mg   12  --   4.08654027E+01  1.02025613E+01  1.04665814E-01  3.98374778E-01
  32   32   32     Mg   12  --   4.16812757E+01  1.03243951E+01  1.71354383E-01  3.98033926E-01
  33   33   33     Mg   12  --   4.31773035E+01  1.03341871E+01  1.78256954E-02  3.94137768E-01
  34   34   34     Mg   12  --   4.25116527E+01  1.02241894E+01 -7.97958735E-01  3.75380326E-01
  35   35   35     Mg   12  --   4.19958938E+01  1.02129621E+01 -4.22836739E-01  3.74896883E-01
  36   36   36     Mg   12  --   4.08973539E+01  1.11652508E+01  3.07472858E-01  3.83781334E-01
  37   37   37     K    19  --   1.43232782E+02  1.78456887E+01 -6.05917713E-01  8.18408031E+00
  38   38   38     Rb   37  --   1.78939024E+02  3.55077090E+01  6.92843240E-01  8.19198231E+00
  39   39   39     Rb   37  --   2.06369353E+02  3.56504955E+01  7.72291264E-02  8.16883982E+00
  40   40   40     Rb   37  --   1.94172672E+02  3.49247396E+01  1.30981527E+00  8.17643620E+00
  41   41   41     Rb   37  --   2.10837440E+02  3.48152847E+01  1.66539252E+00  8.16184188E+00
  42   42   42     Au   79  --   1.99690996E+02  7.60807777E+01  4.41184500E+00  1.91806998E+01
  43   43   43     Au   79  --   2.05404007E+02  7.39638363E+01 -5.97363054E+00  1.91984063E+01
  44   44   44     Au   79  --   2.23978160E+02  7.38592174E+01 -8.68539000E-01  1.92096345E+01
  45   45   45     Au   79  --   2.04359638E+02  7.58961836E+01 -4.28561069E-01  1.92848877E+01
------------------------------------------------------------------------------------------------
  Sum                            4.49527444E+03  5.96998447E+02  3.55454555E-12  1.66000000E+02
```

critic2 took 7.9 s, reading the grids included, with 16 threads (Intel(R) Xeon(R) Processor).

Then they were found with those settings in the hybrid HSE06.

```
       N       E                     dE             d eps       ncg     rms          rms(c)
DAV:   1    -0.148808312636E+03   -0.14881E+03   -0.31519E+00  2388   0.166E+01    0.850E+00
DAV:   2    -0.148852091577E+03   -0.43779E-01   -0.28276E-01  2656   0.254E+00    0.109E+01
DAV:   3    -0.148851955685E+03    0.13589E-03   -0.20355E-02  2400   0.862E-01    0.785E+00
DAV:   4    -0.148849620428E+03    0.23353E-02   -0.77777E-03  2056   0.395E-01    0.609E+00
DAV:   5    -0.148848545264E+03    0.10752E-02   -0.35120E-03  1836   0.343E-01    0.446E+00
DAV:   6    -0.148848054421E+03    0.49084E-03   -0.95675E-04  1156   0.249E-01    0.336E+00
DAV:   7    -0.148847814753E+03    0.23967E-03   -0.79645E-04  1056   0.280E-01    0.248E+00
DAV:   8    -0.148847699755E+03    0.11500E-03   -0.67348E-04   936   0.293E-01    0.189E+00
DAV:   9    -0.148847700002E+03   -0.24706E-06   -0.98426E-04  1128   0.278E-01    0.138E+00
DAV:  10    -0.148847719769E+03   -0.19767E-04   -0.51518E-04   944   0.259E-01    0.105E+00
DAV:  11    -0.148847747430E+03   -0.27661E-04   -0.44466E-04   952   0.226E-01    0.772E-01
DAV:  12    -0.148847776162E+03   -0.28732E-04   -0.34962E-04   908   0.224E-01    0.582E-01
DAV:  13    -0.148847802545E+03   -0.26383E-04   -0.28144E-04   916   0.185E-01    0.425E-01
DAV:  14    -0.148847824439E+03   -0.21894E-04   -0.21169E-04   912   0.178E-01
   1 F= -.14884782E+03 E0= -.14884782E+03  d E =-.309516E-45
```

```
* Integrated atomic properties
# Integrable properties 1 to 4
# Id   cp   ncp   Name  Z   mult     Volume            Pop             Lap          electrons
  1    1    1      H    1   --   9.11675217E+01  1.82304178E+00  4.51074141E-01  1.80508466E+00
  2    2    2      H    1   --   8.73994041E+01  1.82634364E+00  5.57455437E-01  1.80960406E+00
  3    3    3      H    1   --   1.09644288E+02  1.82195893E+00  9.43857595E-01  1.80534938E+00
  4    4    4      H    1   --   8.72870520E+01  1.82461508E+00 -6.71030660E-03  1.80710998E+00
  5    5    5      H    1   --   5.67149314E+01  1.37401822E+00 -9.95138147E-01  1.36805939E+00
  6    6    6      H    1   --   1.19847010E+02  1.79694300E+00 -4.38569287E-01  1.78013679E+00
  7    7    7      H    1   --   9.18315827E+01  1.82014180E+00 -5.55882029E-02  1.80366482E+00
  8    8    8      H    1   --   8.17362281E+01  1.28596806E+00 -1.28608389E-01  1.28599901E+00
  9    9    9      H    1   --   1.06724531E+02  1.79365595E+00  9.53294439E-02  1.77722045E+00
  10   10   10     H    1   --   9.21399480E+01  1.77180974E+00 -1.73519341E-01  1.75506865E+00
  11   11   11     H    1   --   7.15059145E+01  1.25644374E+00 -1.19777167E+00  1.25649039E+00
  12   12   12     H    1   --   8.93637825E+01  1.82325791E+00  6.08512429E-02  1.80581645E+00
  13   13   13     H    1   --   1.31424426E+02  1.80436099E+00 -1.47287201E-01  1.78826261E+00
  14   14   14     H    1   --   7.32861022E+01  1.26380451E+00 -1.25379522E+00  1.26381832E+00
  15   15   15     H    1   --   9.09899906E+01  1.82175735E+00 -5.99421102E-03  1.80462158E+00
  16   16   16     H    1   --   1.00594436E+02  1.78348005E+00 -4.36313309E-02  1.76658103E+00
  17   17   17     H    1   --   7.73899904E+01  1.27903506E+00  1.15264867E-01  1.27909035E+00
  18   18   18     H    1   --   8.87000606E+01  1.82635723E+00 -3.42058008E-02  1.80986158E+00
  19   19   19     H    1   --   6.03355899E+01  1.32722282E+00 -1.98531385E-01  1.32219531E+00
  20   20   20     H    1   --   5.92063504E+01  1.36936866E+00  4.45072792E-01  1.36532865E+00
  21   21   21     H    1   --   8.97186204E+01  1.79427037E+00 -7.65683785E-02  1.77606930E+00
  22   22   22     H    1   --   7.26551861E+01  1.83047827E+00  9.70678098E-01  1.80921245E+00
  23   23   23     H    1   --   9.35123004E+01  1.77313542E+00  1.16201904E+00  1.75868155E+00
  24   24   24     H    1   --   9.50515429E+01  1.81542948E+00  1.57907910E+00  1.80084954E+00
  25   25   25     H    1   --   8.70232880E+01  1.82463758E+00  3.47938860E-01  1.80590152E+00
  26   26   26     H    1   --   5.88690606E+01  1.35967024E+00  4.19903155E-01  1.35481099E+00
  27   27   27     H    1   --   8.40440712E+01  1.82883507E+00 -1.87456060E+00  1.80980850E+00
  28   28   28     Mg   12  --   4.29080892E+01  1.02533267E+01 -6.73813187E-01  4.16455938E-01
  29   29   29     Mg   12  --   4.10573818E+01  1.02933983E+01 -6.90483224E-01  4.14447690E-01
  30   30   30     Mg   12  --   4.26864272E+01  1.04330481E+01  8.75250221E-01  4.13610850E-01
  31   31   31     Mg   12  --   4.14802464E+01  1.02207840E+01  2.53468030E-02  4.15692369E-01
  32   32   32     Mg   12  --   4.23260510E+01  1.03426332E+01  9.63149145E-02  4.15397889E-01
  33   33   33     Mg   12  --   4.38708541E+01  1.03524928E+01  5.24551974E-02  4.11577985E-01
  34   34   34     Mg   12  --   4.30608576E+01  1.02417361E+01 -7.13456819E-01  3.91914821E-01
  35   35   35     Mg   12  --   4.25176729E+01  1.02302144E+01 -6.67167665E-01  3.91124815E-01
  36   36   36     Mg   12  --   4.14117107E+01  1.11824858E+01  4.16666391E-01  4.00017441E-01
  37   37   37     K    19  --   1.43429739E+02  1.78492086E+01 -4.34601116E-01  8.18747987E+00
  38   38   38     Rb   37  --   1.79106004E+02  3.55119228E+01  6.93320024E-01  8.19585986E+00
  39   39   39     Rb   37  --   2.06992843E+02  3.56553165E+01  1.92491591E-02  8.17358651E+00
  40   40   40     Rb   37  --   1.94418474E+02  3.49301824E+01  1.26260936E+00  8.18206070E+00
  41   41   41     Rb   37  --   2.11637587E+02  3.48198662E+01  1.80262812E+00  8.16635831E+00
  42   42   42     Au   79  --   1.99002472E+02  7.60728803E+01  4.44142268E+00  1.91765763E+01
  43   43   43     Au   79  --   2.04689003E+02  7.39551618E+01 -6.22934387E+00  1.91931739E+01
  44   44   44     Au   79  --   2.22976052E+02  7.38478095E+01 -8.51130109E-01  1.92017845E+01
  45   45   45     Au   79  --   2.03539768E+02  7.58860522E+01  5.66888123E-02  1.92781830E+01
------------------------------------------------------------------------------------------------
  Sum                            4.49527444E+03  5.96998561E+02  2.40354958E-12  1.66000000E+02
```

The error bar is the root of the sum of the squares of the two changes in each element's mean. It covers the settings and the choice between these two functionals, and not the choice of how to divide space. The runs have the same k-points, so it doesn't cover those either.

| Element | First run (e) | Lighter settings (e) | HSE06 (e) | ± |
| --- | --- | --- | --- | --- |
| Rb | +0.824 | +0.825 | +0.821 | 0.005 |
| K | +0.813 | +0.816 | +0.812 | 0.004 |
| Mg | +1.612 | +1.609 | +1.592 | 0.017 |
| H | -0.657 | -0.656 | -0.651 | 0.006 |
| Au | -0.216 | -0.218 | -0.212 | 0.006 |

Hirshfeld's rule divides space otherwise. It shares the density at each point among the atoms in proportion to their free, neutral densities, and usually gives smaller charges. Here it was applied to the smooth valence density of the first run.

```
* Integrated atomic properties
# Integrable properties 1 to 4
# Id   cp   ncp   Name  Z   mult     Volume            Pop             Lap          electrons
  1    1    1      H    1   --   4.23749647E+01  1.16314300E+00 -2.67001027E-01  1.13115678E+00
  2    2    2      H    1   --   4.00882854E+01  1.16769615E+00 -2.96754041E-01  1.13646495E+00
  3    3    3      H    1   --   4.81976990E+01  1.16288114E+00 -2.96238688E-01  1.13367712E+00
  4    4    4      H    1   --   4.16104101E+01  1.16824370E+00 -2.69013919E-01  1.13700508E+00
  5    5    5      H    1   --   3.87943434E+01  1.12300282E+00  3.98040955E-01  1.10603811E+00
  6    6    6      H    1   --   5.38525043E+01  1.19569654E+00 -2.44787048E-01  1.16585056E+00
  7    7    7      H    1   --   4.32875246E+01  1.16833975E+00 -2.87103516E-01  1.13898337E+00
  8    8    8      H    1   --   5.35599782E+01  1.14388356E+00  4.44552047E-01  1.13889349E+00
  9    9    9      H    1   --   5.04976386E+01  1.19195449E+00 -2.43322191E-01  1.16294493E+00
  10   10   10     H    1   --   4.54106454E+01  1.18974406E+00 -1.83633879E-01  1.15979930E+00
  11   11   11     H    1   --   5.12069529E+01  1.13533686E+00  4.87647304E-01  1.13017470E+00
  12   12   12     H    1   --   4.20085858E+01  1.16549354E+00 -2.70511297E-01  1.13443391E+00
  13   13   13     H    1   --   5.70802250E+01  1.19083541E+00 -2.76155389E-01  1.16249203E+00
  14   14   14     H    1   --   5.12901530E+01  1.13844889E+00  4.77695310E-01  1.13333469E+00
  15   15   15     H    1   --   4.29022651E+01  1.16543264E+00 -2.82209979E-01  1.13489989E+00
  16   16   16     H    1   --   4.83821790E+01  1.19017016E+00 -2.11791157E-01  1.16010674E+00
  17   17   17     H    1   --   5.29669063E+01  1.14544174E+00  4.63069673E-01  1.14030773E+00
  18   18   18     H    1   --   4.14170191E+01  1.17318776E+00 -2.63575775E-01  1.14331453E+00
  19   19   19     H    1   --   4.18631068E+01  1.10919173E+00  4.22211138E-01  1.09406444E+00
  20   20   20     H    1   --   4.01448330E+01  1.12717391E+00  3.58236569E-01  1.11337377E+00
  21   21   21     H    1   --   4.32637193E+01  1.18423867E+00 -2.25275293E-01  1.14861184E+00
  22   22   22     H    1   --   3.62840764E+01  1.17720922E+00 -1.71569679E-01  1.13818116E+00
  23   23   23     H    1   --   4.85038736E+01  1.20477974E+00 -2.03145948E-01  1.17912398E+00
  24   24   24     H    1   --   4.31174045E+01  1.16331007E+00 -3.29546689E-01  1.13619538E+00
  25   25   25     H    1   --   3.97385871E+01  1.16015362E+00 -2.75459197E-01  1.12476302E+00
  26   26   26     H    1   --   4.04846888E+01  1.12110034E+00  3.92090815E-01  1.10600918E+00
  27   27   27     H    1   --   3.87067687E+01  1.16298121E+00 -2.61167915E-01  1.12695365E+00
  28   28   28     Mg   12  --   1.41845993E+02  1.16625888E+01  4.76467442E-01  1.78992960E+00
  29   29   29     Mg   12  --   1.38741123E+02  1.16427224E+01  4.32872888E-01  1.79761800E+00
  30   30   30     Mg   12  --   1.45145329E+02  1.16698998E+01  5.11700326E-01  1.79390159E+00
  31   31   31     Mg   12  --   1.36724983E+02  1.16263066E+01  5.17394418E-01  1.80866368E+00
  32   32   32     Mg   12  --   1.43422045E+02  1.17756900E+01  5.38149153E-01  1.80586449E+00
  33   33   33     Mg   12  --   1.50487492E+02  1.18858717E+01  5.39489673E-01  1.77359960E+00
  34   34   34     Mg   12  --   1.38570693E+02  1.16383082E+01  7.63268829E-01  1.75230817E+00
  35   35   35     Mg   12  --   1.37260020E+02  1.17214466E+01  9.02674922E-01  1.77196238E+00
  36   36   36     Mg   12  --   1.33278262E+02  1.18400606E+01  6.53964407E-01  1.78930536E+00
  37   37   37     K    19  --   2.08217189E+02  1.86720336E+01  8.71288689E-01  8.73972435E+00
  38   38   38     Rb   37  --   2.37252278E+02  3.57932455E+01  9.29123513E-01  8.71515519E+00
  39   39   39     Rb   37  --   2.84079562E+02  3.52617719E+01  8.28867991E-01  8.66663984E+00
  40   40   40     Rb   37  --   2.76673099E+02  3.57159844E+01  8.52857483E-01  8.69764636E+00
  41   41   41     Rb   37  --   2.88742534E+02  3.63398602E+01  8.49894264E-01  8.66558117E+00
  42   42   42     Au   79  --   1.74600215E+02  8.04445668E+01 -1.99784549E+00  1.89229023E+01
  43   43   43     Au   79  --   1.79265633E+02  7.49103492E+01 -2.01320331E+00  1.89354430E+01
  44   44   44     Au   79  --   1.90293758E+02  8.06581356E+01 -2.03410573E+00  1.89331401E+01
  45   45   45     Au   79  --   1.73638897E+02  8.96485014E+01 -2.20814065E+00  1.89234609E+01
------------------------------------------------------------------------------------------------
  Sum                            4.49527444E+03  6.24296414E+02  2.23264074E-10  1.66000000E+02
```

critic2 took 42.4 s, reading the grids included, with 16 threads (Intel(R) Xeon(R) Processor).

| Element | Valence | Mean N | Hirshfeld charge (e) | Bader charge (e) |
| --- | --- | --- | --- | --- |
| Rb | 9 | 8.686 | +0.314 | +0.824 |
| K | 9 | 8.740 | +0.260 | +0.813 |
| Mg | 2 | 1.787 | +0.213 | +1.612 |
| H | 1 | 1.138 | -0.138 | -0.657 |
| Au | 19 | 18.929 | +0.071 | -0.216 |

The nominal charges are oxidation states that were assumed with the composition, and not calculated, so they need not be this structure's. Against them the mean Bader charges are Rb +0.82 for +1 (82%), K +0.81 for +1 (81%), Mg +1.61 for +2 (81%), H -0.66 for -1 (66%) and Au -0.22 for +1 (the opposite sign).

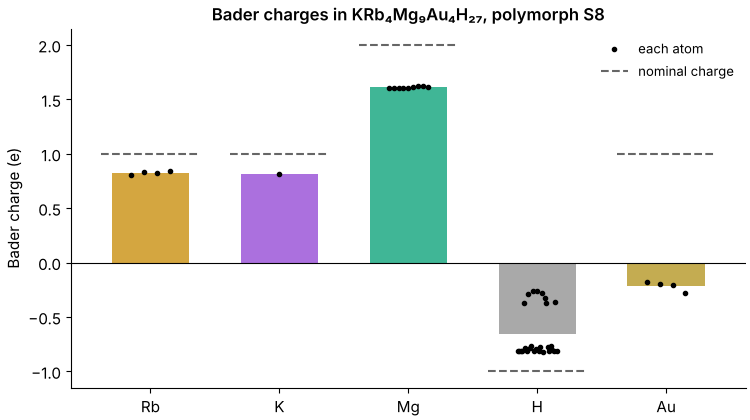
The Bader charge of each atom (dots) and each element's mean (bars), with the assumed nominal charges (dashed).

Neighbours are pairs with no third atom in the sphere that they span, and within 1.2 times either atom's nearest distance, with each distance scaled by the two covalent radii. A contact with under a fifth of the density of the densest one between the same elements is left out, as is one whose line dips twice. Along each pair's straight line the density of all electrons was interpolated, and its least value found. That lies close to the bond critical point of an unbent bond. It is low where closed shells touch, and higher where electrons are shared. Its place divides the distance into two radii.

| Pair | Distance (Å) | In the cell | Least density (e/Å³) | First radius (Å) | Second radius (Å) |
| --- | --- | --- | --- | --- | --- |
| H14–Au1 | 1.629 | 1 | 0.968 | 0.52 | 1.11 |
| H11–Au4 | 1.630 | 1 | 0.971 | 0.52 | 1.11 |
| H17–Au3 | 1.633 | 1 | 0.958 | 0.52 | 1.11 |
| H8–Au2 | 1.635 | 1 | 0.948 | 0.52 | 1.11 |
| H26–Au3 | 1.646 | 1 | 0.912 | 0.53 | 1.12 |
| H5–Au1 | 1.652 | 1 | 0.896 | 0.55 | 1.11 |
| H19–Au4 | 1.655 | 1 | 0.906 | 0.55 | 1.11 |
| H20–Au2 | 1.657 | 1 | 0.886 | 0.55 | 1.11 |
| Mg7–H21 | 1.814 | 1 | 0.273 | 0.93 | 0.89 |
| Mg5–H21 | 1.849 | 1 | 0.244 | 0.92 | 0.92 |
| Mg4–H16 | 1.875 | 1 | 0.247 | 0.94 | 0.94 |
| Mg3–H6 | 1.878 | 1 | 0.246 | 0.94 | 0.94 |
| Mg4–H10 | 1.879 | 1 | 0.244 | 0.94 | 0.94 |
| Mg1–H9 | 1.882 | 1 | 0.245 | 0.94 | 0.94 |
| Mg6–H16 | 1.891 | 1 | 0.237 | 0.95 | 0.95 |
| Mg5–H10 | 1.893 | 1 | 0.233 | 0.95 | 0.95 |
| Mg2–H22 | 1.894 | 1 | 0.221 | 0.95 | 0.95 |
| Mg2–H6 | 1.894 | 1 | 0.238 | 0.93 | 0.97 |
| Mg6–H13 | 1.901 | 1 | 0.235 | 0.93 | 0.97 |
| Mg9–H27 | 1.903 | 1 | 0.221 | 0.95 | 0.95 |
| Mg5–H13 | 1.907 | 1 | 0.230 | 0.93 | 0.97 |
| Mg3–H9 | 1.910 | 1 | 0.228 | 0.94 | 0.97 |
| Mg9–H23 | 1.930 | 1 | 0.226 | 0.95 | 0.98 |
| Mg2–H12 | 1.932 | 1 | 0.214 | 0.95 | 0.99 |
| Mg7–H25 | 1.935 | 1 | 0.207 | 0.95 | 0.99 |
| Mg9–H22 | 1.938 | 1 | 0.203 | 0.95 | 0.99 |
| Mg8–H23 | 1.940 | 1 | 0.220 | 0.95 | 0.99 |
| Mg8–H22 | 1.942 | 1 | 0.211 | 0.95 | 0.99 |
| Mg4–H27 | 1.955 | 1 | 0.186 | 0.96 | 1.00 |
| Mg1–H1 | 1.956 | 1 | 0.205 | 0.96 | 1.00 |
| Mg9–H5 | 1.959 | 1 | 0.177 | 0.98 | 0.98 |
| Mg1–H7 | 1.961 | 1 | 0.203 | 0.96 | 1.00 |
| Mg2–H4 | 1.970 | 1 | 0.197 | 0.97 | 1.00 |
| Mg2–H3 | 1.974 | 1 | 0.197 | 0.97 | 1.01 |
| Mg3–H25 | 1.978 | 1 | 0.176 | 0.97 | 1.01 |
| Mg1–H3 | 1.980 | 1 | 0.195 | 0.97 | 1.01 |
| Mg3–H15 | 1.986 | 1 | 0.188 | 0.97 | 1.01 |
| Mg4–H12 | 1.989 | 1 | 0.188 | 0.97 | 1.01 |
| Mg9–H25 | 1.989 | 1 | 0.181 | 0.97 | 1.01 |
| Mg6–H15 | 1.991 | 1 | 0.190 | 0.98 | 1.02 |
| Mg5–H4 | 1.998 | 1 | 0.184 | 0.98 | 1.02 |
| Mg4–H18 | 2.000 | 1 | 0.184 | 0.98 | 1.02 |
| Mg3–H7 | 2.003 | 1 | 0.186 | 0.96 | 1.04 |
| Mg1–H2 | 2.005 | 1 | 0.173 | 0.98 | 1.02 |
| Mg2–H1 | 2.007 | 1 | 0.182 | 0.96 | 1.04 |
| Mg8–H19 | 2.007 | 1 | 0.188 | 0.98 | 1.02 |
| Mg1–H18 | 2.009 | 1 | 0.177 | 0.98 | 1.02 |
| Mg9–H24 | 2.011 | 1 | 0.179 | 0.99 | 1.03 |
| Mg6–H24 | 2.012 | 1 | 0.171 | 0.99 | 1.03 |
| Mg8–H2 | 2.014 | 1 | 0.175 | 0.99 | 1.03 |
| Mg4–H1 | 2.016 | 1 | 0.175 | 0.99 | 1.03 |
| Mg7–H2 | 2.021 | 1 | 0.166 | 0.99 | 1.03 |
| Mg7–H26 | 2.025 | 1 | 0.153 | 0.99 | 1.03 |
| Mg7–H27 | 2.033 | 1 | 0.165 | 1.00 | 1.04 |
| Mg3–H4 | 2.041 | 1 | 0.171 | 0.98 | 1.06 |
| Mg6–H18 | 2.047 | 1 | 0.168 | 0.98 | 1.06 |
| Mg5–H15 | 2.060 | 1 | 0.165 | 0.99 | 1.07 |
| Mg7–H20 | 2.072 | 1 | 0.137 | 1.02 | 1.06 |
| Mg5–H12 | 2.112 | 1 | 0.148 | 1.01 | 1.10 |
| Mg6–H7 | 2.130 | 1 | 0.140 | 1.02 | 1.11 |
| Mg8–H3 | 2.147 | 1 | 0.139 | 1.01 | 1.14 |
| Mg8–H24 | 2.171 | 1 | 0.131 | 1.02 | 1.15 |
| Au1–Au2 | 3.085 | 1 | 0.187 | 1.54 | 1.54 |
| Au1–Au4 | 3.098 | 1 | 0.189 | 1.55 | 1.55 |
| K–H23 | 2.476 | 1 | 0.119 | 1.41 | 1.06 |
| K–H18 | 2.565 | 1 | 0.094 | 1.46 | 1.10 |
| K–H8 | 2.727 | 1 | 0.076 | 1.50 | 1.23 |
| Rb1–Au2 | 3.286 | 1 | 0.102 | 1.58 | 1.71 |
| Rb1–Au1 | 3.435 | 1 | 0.078 | 1.61 | 1.82 |
| Rb1–H22 | 2.663 | 1 | 0.101 | 1.57 | 1.09 |
| Rb3–H17 | 2.761 | 1 | 0.081 | 1.60 | 1.16 |
| Rb2–H6 | 2.768 | 1 | 0.088 | 1.58 | 1.19 |
| Rb3–H14 | 2.779 | 1 | 0.078 | 1.61 | 1.17 |
| Rb3–H11 | 2.782 | 1 | 0.079 | 1.61 | 1.17 |
| Rb4–H17 | 2.806 | 1 | 0.073 | 1.63 | 1.18 |
| Rb3–H8 | 2.837 | 1 | 0.072 | 1.65 | 1.19 |
| Rb2–H19 | 2.844 | 1 | 0.067 | 1.65 | 1.19 |
| Rb4–H11 | 2.853 | 1 | 0.069 | 1.65 | 1.20 |
| Rb3–H10 | 2.856 | 1 | 0.070 | 1.66 | 1.20 |
| Rb4–H4 | 2.872 | 1 | 0.068 | 1.64 | 1.23 |
| Rb2–H14 | 2.877 | 1 | 0.063 | 1.67 | 1.21 |
| Rb1–H2 | 2.882 | 1 | 0.072 | 1.64 | 1.24 |
| Rb2–H8 | 2.899 | 1 | 0.061 | 1.68 | 1.22 |
| Rb3–H9 | 2.899 | 1 | 0.063 | 1.65 | 1.25 |
| Rb4–H7 | 2.911 | 1 | 0.063 | 1.66 | 1.25 |
| Rb2–H12 | 2.914 | 1 | 0.063 | 1.66 | 1.25 |
| Rb4–H5 | 2.936 | 1 | 0.056 | 1.67 | 1.26 |
| Rb1–H11 | 2.937 | 1 | 0.067 | 1.64 | 1.29 |
| Rb2–H26 | 2.947 | 1 | 0.058 | 1.68 | 1.27 |
| Rb1–H20 | 2.949 | 1 | 0.073 | 1.65 | 1.30 |
| Rb3–H16 | 2.967 | 1 | 0.057 | 1.69 | 1.28 |
| Rb1–H1 | 2.973 | 1 | 0.057 | 1.69 | 1.28 |
| Rb4–H13 | 3.035 | 1 | 0.054 | 1.70 | 1.34 |
| Rb2–H15 | 3.042 | 1 | 0.051 | 1.70 | 1.34 |
| Rb1–H24 | 3.308 | 1 | 0.037 | 1.82 | 1.49 |
| Rb3–H3 | 3.372 | 1 | 0.028 | 1.85 | 1.52 |
| K–Au3 | 3.471 | 1 | 0.055 | 1.56 | 1.91 |
| Rb1–Rb2 | 3.990 | 1 | 0.017 | 2.00 | 2.00 |
| K–Rb4 | 4.148 | 1 | 0.011 | 1.99 | 2.16 |

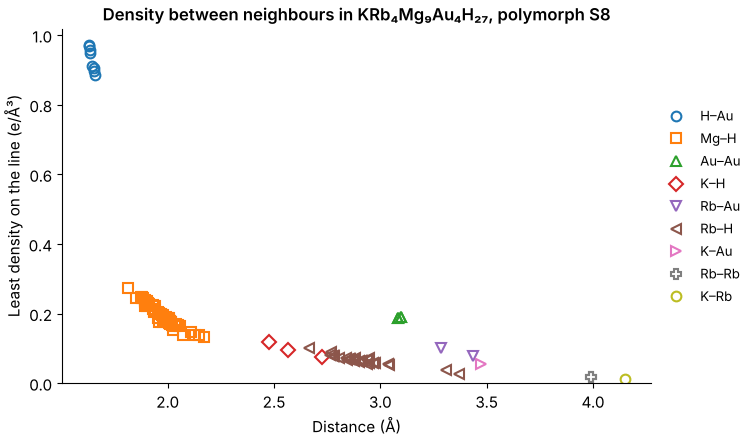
The least electron density on the straight line between each pair of neighbours, against their distance.

This is the density in e/Å³ along the densest contact of each pair of elements, against the share of the way from the first atom to the second.

| Share | H–Au, 1.63 Å | Mg–H, 1.81 Å | Au–Au, 3.10 Å | K–H, 2.48 Å | Rb–Au, 3.29 Å | Rb–H, 2.66 Å | K–Au, 3.47 Å | Rb–Rb, 3.99 Å | K–Rb, 4.15 Å |
| --- | --- | --- | --- | --- | --- | --- | --- | --- | --- |
| 0.15 | 1.41 | 22.5 | 15.4 | 5.69 | 5.12 | 13.3 | 3.63 | 2.91 | 2.63 |
| 0.20 | 1.19 | 10.5 | 6.28 | 3.85 | 2.34 | 3.94 | 1.94 | 1.43 | 1.03 |
| 0.25 | 1.05 | 4.65 | 2.6 | 2.62 | 1.29 | 2.27 | 0.844 | 0.631 | 0.352 |
| 0.30 | 0.978 | 2.04 | 1.16 | 1.54 | 0.655 | 1.41 | 0.342 | 0.255 | 0.117 |
| 0.35 | 0.987 | 0.932 | 0.579 | 0.841 | 0.319 | 0.823 | 0.142 | 0.102 | 0.042 |
| 0.40 | 1.1 | 0.483 | 0.33 | 0.449 | 0.166 | 0.46 | 0.0715 | 0.0427 | 0.0189 |
| 0.45 | 1.39 | 0.316 | 0.223 | 0.247 | 0.109 | 0.257 | 0.0554 | 0.0219 | 0.0124 |
| 0.50 | 1.94 | 0.273 | 0.189 | 0.153 | 0.107 | 0.153 | 0.0672 | 0.0168 | 0.0119 |
| 0.55 | 2.98 | 0.29 | 0.213 | 0.121 | 0.147 | 0.109 | 0.104 | 0.0218 | 0.0164 |
| 0.60 | 4.83 | 0.338 | 0.31 | 0.125 | 0.24 | 0.102 | 0.18 | 0.0426 | 0.0318 |
| 0.65 | 7.99 | 0.412 | 0.552 | 0.158 | 0.437 | 0.124 | 0.332 | 0.102 | 0.0772 |
| 0.70 | 13.2 | 0.516 | 1.13 | 0.219 | 0.891 | 0.176 | 0.684 | 0.256 | 0.202 |
| 0.75 | 23.1 | 0.664 | 2.58 | 0.316 | 2.03 | 0.264 | 1.59 | 0.633 | 0.527 |
| 0.80 | 56.2 | 0.868 | 6.3 | 0.474 | 5.11 | 0.412 | 4.12 | 1.44 | 1.27 |
| 0.85 | 191 | 1.15 | 15.5 | 0.729 | 13.1 | 0.667 | 11.2 | 2.91 | 2.66 |

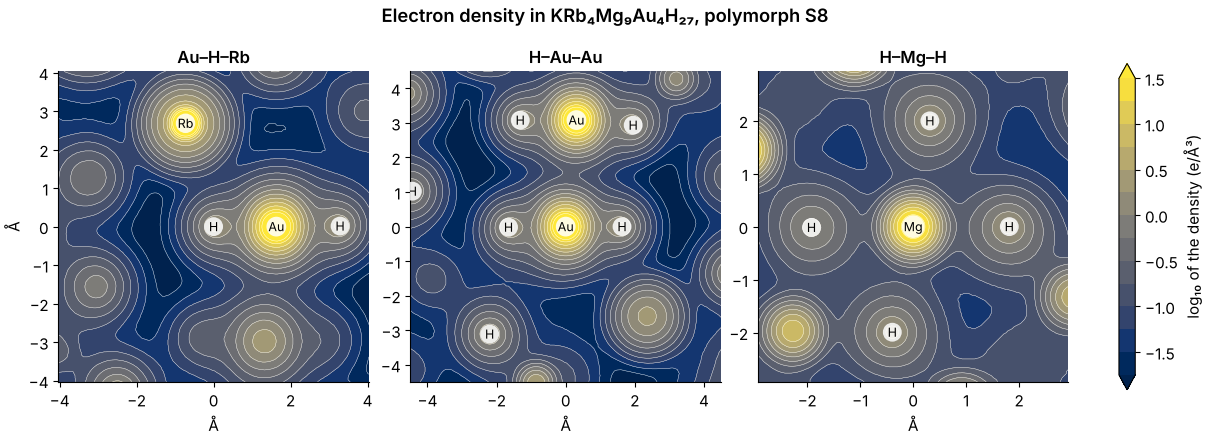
The density of all electrons in planes through Au–H–Rb, H–Au–Au and H–Mg–H, with contours a quarter of a decade apart. Atoms within 0.35 Å of a plane are labelled.

The electron localisation function, ELF, is near 1 where electrons pair, 0.5 in a uniform gas, and near 0 between closed shells. It was found from the smooth valence orbitals on a grid of 54×56×60 points, so it is only qualitative near a nucleus, and means nothing inside the cores. These are its values along the same lines.

| Share | H–Au | Mg–H | Au–Au | K–H | Rb–Au | Rb–H | K–Au | Rb–Rb | K–Rb |
| --- | --- | --- | --- | --- | --- | --- | --- | --- | --- |
| 0.25 | 0.85 | 0.20 | 0.52 | 0.87 | 0.88 | 0.89 | 0.83 | 0.85 | 0.73 |
| 0.30 | 0.65 | 0.47 | 0.43 | 0.86 | 0.82 | 0.89 | 0.65 | 0.71 | 0.38 |
| 0.35 | 0.45 | 0.74 | 0.36 | 0.80 | 0.58 | 0.85 | 0.24 | 0.40 | 0.07 |
| 0.40 | 0.33 | 0.90 | 0.29 | 0.60 | 0.20 | 0.75 | 0.04 | 0.09 | 0.01 |
| 0.45 | 0.31 | 0.96 | 0.20 | 0.28 | 0.06 | 0.47 | 0.03 | 0.01 | 0.01 |
| 0.50 | 0.34 | 0.98 | 0.14 | 0.09 | 0.07 | 0.16 | 0.09 | 0.01 | 0.01 |
| 0.55 | 0.41 | 0.99 | 0.16 | 0.05 | 0.19 | 0.06 | 0.23 | 0.01 | 0.01 |
| 0.60 | 0.50 | 1.00 | 0.24 | 0.14 | 0.31 | 0.07 | 0.32 | 0.09 | 0.05 |
| 0.65 | 0.56 | 1.00 | 0.32 | 0.52 | 0.37 | 0.28 | 0.36 | 0.43 | 0.31 |
| 0.70 | 0.60 | 1.00 | 0.41 | 0.89 | 0.42 | 0.74 | 0.40 | 0.73 | 0.67 |
| 0.75 | 0.61 | 1.00 | 0.52 | 0.99 | 0.51 | 0.96 | 0.48 | 0.86 | 0.84 |

| Pair | Mean ELF where the density is least |
| --- | --- |
| H–Au | 0.52 |
| Mg–H | 0.88 |
| Au–Au | 0.14 |
| K–H | 0.05 |
| Rb–Au | 0.05 |
| Rb–H | 0.04 |
| K–Au | 0.03 |
| Rb–Rb | 0.01 |
| K–Rb | 0.01 |

Only the outer shell of Mg counts in this ELF, which raises it beside that element even where a bond is ionic. A high value there doesn't show covalent bonding.

Its maxima above 0.6 that lie over 0.45 Å from every nucleus mark bonding pairs, lone pairs, or the closed outer shell of an anion or a cation. One this close to a heavy atom can lie inside its core. In a void with almost no density the function is unreliable. Those over 0.5 Å beyond the nearest atom's covalent radius aren't listed. This is the highest beside each site.

| Nearest site | ELF | Fractional position | Distance (Å) | Next nearest | Its distance (Å) |
| --- | --- | --- | --- | --- | --- |
| Rb1 | 0.90 | 0.593 0.518 0.750 | 0.75 | H22 | 2.19 |
| Rb2 | 0.90 | 0.333 0.071 0.350 | 0.78 | H19 | 2.31 |
| Rb4 | 0.90 | 0.037 0.446 0.900 | 0.75 | H4 | 2.30 |
| Rb3 | 0.90 | 0.593 0.286 0.100 | 0.76 | H17 | 2.28 |
| K | 0.88 | 0.889 0.125 0.550 | 0.71 | H23 | 2.31 |
| Au2 | 0.64 | 0.130 0.446 0.517 | 0.50 | H20 | 1.34 |
| Au1 | 0.64 | 0.685 0.393 0.450 | 0.50 | H14 | 1.40 |
| Au4 | 0.64 | 0.704 0.196 0.767 | 0.47 | H11 | 1.37 |
| Au3 | 0.64 | 0.315 0.107 0.717 | 0.48 | H26 | 1.39 |

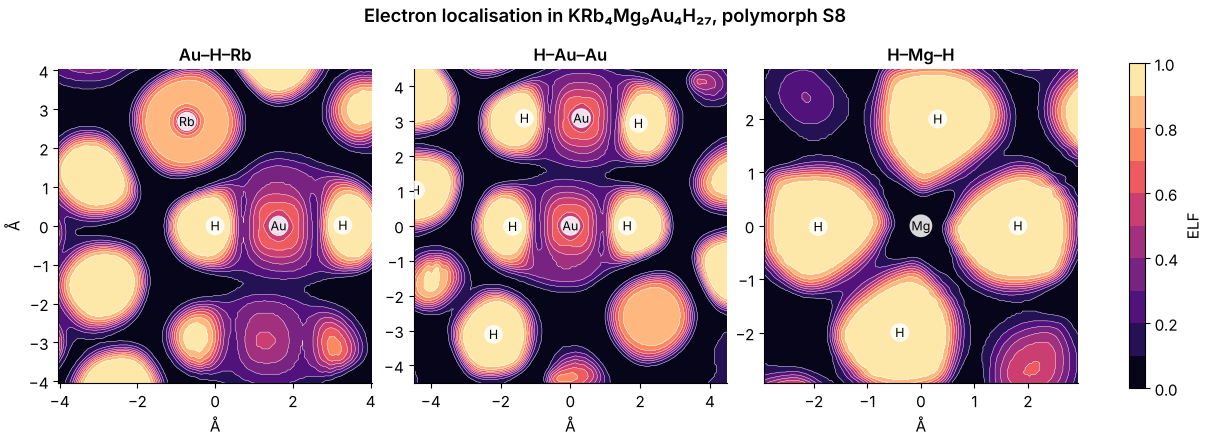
The electron localisation function of the valence electrons in planes through Au–H–Rb, H–Au–Au and H–Mg–H. Atoms within 0.35 Å of a plane are labelled, and values inside their cores mean nothing. Any specks or ragged edges where the density is low are numerical noise.

VASP averages an electron's electrostatic energy in the smooth density over a small sphere round each nucleus. Between atoms of one element, a lower energy tends to bind the core electrons more tightly. It isn't a core level, which also feels exchange and correlation, and the true shape of the atom's own shells inside its sphere. So calculated core levels can split by more or less. These are VASP's values in eV, with the atoms in order of atomic number.

```
 average (electrostatic) potential at core
       1 -33.4079       2 -33.7084       3 -33.3892       4 -33.2695       5 -34.8587
       6 -32.8439       7 -33.2504       8 -34.4601       9 -32.9447      10 -32.9519
      11 -34.5296      12 -33.3633      13 -32.8453      14 -34.5414      15 -33.1570
      16 -32.8947      17 -34.4101      18 -33.4601      19 -34.9570      20 -34.6449
      21 -33.0237      22 -33.7672      23 -32.6570      24 -33.2261      25 -33.6727
      26 -34.7855      27 -33.7135      28 -42.9907      29 -42.8122      30 -42.8096
      31 -42.7748      32 -42.6599      33 -42.9136      34 -43.4041      35 -43.4944
      36 -43.1492      37 -85.4070      38 -60.1947      39 -60.3260      40 -59.9814
      41 -60.2597      42 -98.4542      43 -98.3085      44 -98.3095      45 -98.7154
```

| Site | Energy at the core (eV) | Below the element's mean (eV) | Madelung potential of the Bader charges (V) | Of the nominal charges (V) |
| --- | --- | --- | --- | --- |
| K | -85.407 | 0.00 | -7.03 | -8.56 |
| Rb1 | -60.195 | 0.00 | -6.81 | -7.92 |
| Rb2 | -60.326 | +0.14 | -7.02 | -9.21 |
| Rb3 | -59.981 | -0.21 | -7.60 | -10.39 |
| Rb4 | -60.260 | +0.07 | -7.27 | -9.40 |
| Mg1 | -42.991 | -0.01 | -16.20 | -20.84 |
| Mg2 | -42.812 | -0.19 | -16.32 | -21.22 |
| Mg3 | -42.810 | -0.19 | -16.61 | -21.66 |
| Mg4 | -42.775 | -0.23 | -16.58 | -21.27 |
| Mg5 | -42.660 | -0.34 | -16.83 | -21.86 |
| Mg6 | -42.914 | -0.09 | -16.59 | -21.35 |
| Mg7 | -43.404 | +0.40 | -16.56 | -22.08 |
| Mg8 | -43.494 | +0.49 | -15.75 | -19.71 |
| Mg9 | -43.149 | +0.15 | -16.38 | -21.44 |
| H1 | -33.408 | -0.25 | +11.52 | +13.25 |
| H2 | -33.708 | +0.05 | +11.78 | +13.83 |
| H3 | -33.389 | -0.27 | +11.24 | +13.67 |
| H4 | -33.270 | -0.39 | +11.40 | +12.71 |
| H5 | -34.859 | +1.20 | +3.06 | +11.30 |
| H6 | -32.844 | -0.81 | +10.22 | +12.07 |
| H7 | -33.250 | -0.41 | +11.21 | +12.69 |
| H8 | -34.460 | +0.80 | +1.19 | +9.87 |
| H9 | -32.945 | -0.71 | +10.10 | +12.26 |
| H10 | -32.952 | -0.70 | +9.55 | +12.29 |
| H11 | -34.530 | +0.87 | +0.44 | +9.62 |
| H12 | -33.363 | -0.29 | +11.62 | +13.13 |
| H13 | -32.845 | -0.81 | +9.75 | +11.72 |
| H14 | -34.541 | +0.88 | +0.78 | +9.64 |
| H15 | -33.157 | -0.50 | +11.06 | +12.33 |
| H16 | -32.895 | -0.76 | +9.70 | +12.29 |
| H17 | -34.410 | +0.75 | +0.98 | +9.75 |
| H18 | -33.460 | -0.20 | +11.92 | +13.76 |
| H19 | -34.957 | +1.30 | +2.85 | +11.79 |
| H20 | -34.645 | +0.99 | +2.99 | +11.13 |
| H21 | -33.024 | -0.63 | +10.46 | +12.06 |
| H22 | -33.767 | +0.11 | +12.39 | +14.27 |
| H23 | -32.657 | -1.00 | +10.01 | +12.98 |
| H24 | -33.226 | -0.43 | +10.88 | +12.83 |
| H25 | -33.673 | +0.02 | +11.69 | +13.17 |
| H26 | -34.785 | +1.13 | +3.08 | +11.35 |
| H27 | -33.714 | +0.06 | +12.04 | +13.99 |
| Au1 | -98.454 | +0.01 | -1.76 | -11.86 |
| Au2 | -98.308 | -0.14 | -1.46 | -11.96 |
| Au3 | -98.309 | -0.14 | -1.16 | -11.77 |
| Au4 | -98.715 | +0.27 | 0.00 | -10.73 |

The Madelung potentials are Ewald sums over point charges at the other nuclei. A higher one binds electrons more tightly, but it leaves out the atom's own charge and the shapes of its neighbours, so it need not follow small shifts. Their energy, E = ½ Σ qV, is -4.88 eV per atom with the Bader charges and -8.94 with the nominal ones.

## Thermal expansion and heat capacity of polymorph S8

The phonons here are calculated in the learned interatomic potential that was used for the structure search.

A harmonic crystal doesn't expand. A real one does because its frequencies change with strain, so that straining it can lower the phonons' free energy at the cost of some elastic energy. Two routes are taken. The first expands to first order about the static structure, which gives every direction. The second finds the least of the free energy over several volumes, which also gives the bulk modulus against temperature, but it keeps the static shape of the cell at each volume. Neither includes the change of frequency that the phonons' own amplitudes bring.

### Polymorph S8

The structure (P1, 45 atoms) was taken from DFT and relaxed again in the learned potential, since phonons need a structure at rest in the forces that are used. Its volume went from 14.803 to 14.907 Å³ per atom, a change of 0.7%, and the furthest that an atom moved within the cell was 0.094 Å. The conventional cell is then a = 8.770, b = 9.295 and c = 9.488 Å, with α = 96.7°, β = 114.9° and γ = 101.2°.

The force constants come from moving each of the 45 atoms of the primitive cell by ±0.02 Å along three axes, in a supercell of 2970 atoms whose shortest repeat is 37.4 Å. On a mesh of 8×6×8 wave vectors, which avoids Γ, the frequencies reach 63.40 THz and average 19.95 THz. The lowest is 0.18 THz, so none is imaginary.

The mesh's modes are spread as follows, per atom of the crystal. Each mode is divided among the elements by their shares of its kinetic energy.

| Frequency (THz) | All | H | Mg | K | Rb | Au |
| --- | --- | --- | --- | --- | --- | --- |
| 0.00 to 2.11 | 0.3949 | 0.0039 | 0.0186 | 0.0092 | 0.1398 | 0.2234 |
| 2.11 to 4.23 | 0.3128 | 0.0067 | 0.0957 | 0.0505 | 0.1204 | 0.0396 |
| 4.23 to 6.34 | 0.2443 | 0.0099 | 0.2228 | 0.0052 | 0.0053 | 0.0011 |
| 6.34 to 8.45 | 0.1263 | 0.0060 | 0.1183 | 0.0011 | 0.0004 | 0.0004 |
| 8.45 to 10.57 | 0.0721 | 0.0039 | 0.0680 | 0.0001 | 0.0001 | 0.0000 |
| 10.57 to 12.68 | 0.0940 | 0.0442 | 0.0494 | 0.0001 | 0.0003 | 0.0001 |
| 12.68 to 14.79 | 0.0706 | 0.0678 | 0.0025 | 0.0001 | 0.0002 | 0.0001 |
| 14.79 to 16.91 | 0.1516 | 0.1461 | 0.0050 | 0.0003 | 0.0001 | 0.0002 |
| 16.91 to 19.02 | 0.0627 | 0.0612 | 0.0013 | 0.0000 | 0.0000 | 0.0001 |
| 19.02 to 21.14 | 0.0769 | 0.0749 | 0.0019 | 0.0000 | 0.0000 | 0.0000 |
| 21.14 to 23.25 | 0.1025 | 0.1002 | 0.0023 | 0.0000 | 0.0000 | 0.0000 |
| 23.25 to 25.36 | 0.1069 | 0.1053 | 0.0014 | 0.0000 | 0.0000 | 0.0003 |
| 25.36 to 27.48 | 0.1611 | 0.1587 | 0.0021 | 0.0000 | 0.0000 | 0.0003 |
| 27.48 to 29.59 | 0.1633 | 0.1603 | 0.0028 | 0.0000 | 0.0000 | 0.0002 |
| 29.59 to 31.70 | 0.1223 | 0.1202 | 0.0021 | 0.0000 | 0.0000 | 0.0000 |
| 31.70 to 33.82 | 0.1428 | 0.1412 | 0.0016 | 0.0000 | 0.0000 | 0.0000 |
| 33.82 to 35.93 | 0.1778 | 0.1760 | 0.0017 | 0.0000 | 0.0000 | 0.0000 |
| 35.93 to 38.04 | 0.0858 | 0.0849 | 0.0009 | 0.0000 | 0.0000 | 0.0000 |
| 38.04 to 40.16 | 0.0752 | 0.0743 | 0.0009 | 0.0000 | 0.0000 | 0.0000 |
| 40.16 to 42.27 | 0.0337 | 0.0334 | 0.0003 | 0.0000 | 0.0000 | 0.0000 |
| 42.27 to 44.38 | 0.0222 | 0.0221 | 0.0001 | 0.0000 | 0.0000 | 0.0000 |
| 48.61 to 50.73 | 0.0222 | 0.0219 | 0.0003 | 0.0000 | 0.0000 | 0.0000 |
| 52.84 to 54.95 | 0.0602 | 0.0596 | 0.0000 | 0.0000 | 0.0000 | 0.0005 |
| 54.95 to 57.07 | 0.0287 | 0.0285 | 0.0000 | 0.0000 | 0.0000 | 0.0002 |
| 61.29 to 63.41 | 0.0889 | 0.0889 | 0.0000 | 0.0000 | 0.0000 | 0.0000 |

#### Heat capacity and entropy

With x = hν/kT, a mode adds k·x²eˣ/(eˣ − 1)² to the heat capacity, k[x/(eˣ − 1) − ln(1 − e⁻ˣ)] to the entropy, and hν/2 + kT ln(1 − e⁻ˣ) to the free energy. These are averaged over the mesh, and given per atom. The mean square frequency is 659.24 THz², which corresponds to a Debye temperature of (h/k)·√(5⟨ν²⟩/3) = 1591 K.

| T (K) | Free energy (meV) | Energy (meV) | Entropy (k) | Cv (k) | Cv (J/(g K)) |
| --- | --- | --- | --- | --- | --- |
| 0 | 123.74 | 123.74 | 0.0000 | 0.0000 | 0.0000 |
| 30 | 123.57 | 124.09 | 0.2032 | 0.3414 | 0.0903 |
| 40 | 123.34 | 124.44 | 0.3178 | 0.4572 | 0.1209 |
| 50 | 123.02 | 124.88 | 0.4306 | 0.5542 | 0.1466 |
| 75 | 121.80 | 126.28 | 0.6929 | 0.7414 | 0.1961 |
| 100 | 120.06 | 128.03 | 0.9259 | 0.8792 | 0.2325 |
| 125 | 117.83 | 130.05 | 1.1344 | 0.9910 | 0.2621 |
| 150 | 115.18 | 132.30 | 1.3239 | 1.0898 | 0.2882 |
| 200 | 108.73 | 137.39 | 1.6627 | 1.2727 | 0.3366 |
| 250 | 100.90 | 143.25 | 1.9658 | 1.4490 | 0.3832 |
| 300 | 91.83 | 149.86 | 2.2450 | 1.6176 | 0.4278 |
| 350 | 81.58 | 157.17 | 2.5063 | 1.7732 | 0.4689 |
| 400 | 70.25 | 165.12 | 2.7524 | 1.9130 | 0.5059 |
| 450 | 57.89 | 173.64 | 2.9850 | 2.0363 | 0.5385 |
| 500 | 44.55 | 182.65 | 3.2052 | 2.1438 | 0.5669 |
| 600 | 15.14 | 201.91 | 3.6122 | 2.3181 | 0.6130 |
| 700 | −17.60 | 222.47 | 3.9799 | 2.4493 | 0.6477 |
| 800 | −53.35 | 244.03 | 4.3137 | 2.5488 | 0.6740 |
| 900 | −91.86 | 266.34 | 4.6185 | 2.6252 | 0.6942 |
| 1000 | −132.88 | 289.22 | 4.8983 | 2.6847 | 0.7100 |

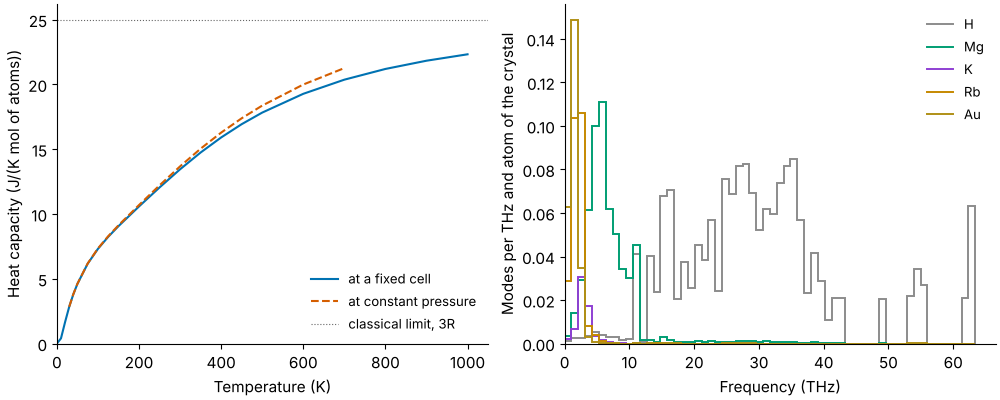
The lattice's heat capacity in S8 (left), and the density of the phonons from which it comes, divided among the elements by their shares of each mode's kinetic energy (right). The curve at constant pressure ends before the strain from warming passes 1.7% in the mean or 3% in one direction.

#### Stiffness

The cell was strained by ±0.6% in each of the six Voigt directions, with shears as engineering strains, and its atoms were relaxed each time. x, y and z are the Cartesian axes in which the conventional cell's unit vectors are a = (1.000, 0.000, 0.000), b = (−0.194, 0.981, 0.000), c = (−0.420, −0.203, 0.884). Stresses are in GPa, and positive in tension.

| Strain | xx | yy | zz | yz | xz | xy | Energy (meV/atom) | Largest shift (Å) |
| --- | --- | --- | --- | --- | --- | --- | --- | --- |
| +xx | 0.410 | 0.057 | 0.076 | −0.008 | −0.008 | 0.001 | 0.115 | 0.018 |
| −xx | −0.426 | −0.061 | −0.078 | 0.008 | 0.007 | −0.001 | 0.118 | 0.019 |
| +yy | 0.057 | 0.138 | 0.059 | 0.018 | −0.002 | 0.004 | 0.039 | 0.020 |
| −yy | −0.060 | −0.146 | −0.062 | −0.018 | 0.003 | −0.005 | 0.041 | 0.020 |
| +zz | 0.076 | 0.059 | 0.261 | −0.015 | −0.008 | 0.007 | 0.074 | 0.020 |
| −zz | −0.078 | −0.062 | −0.271 | 0.016 | 0.008 | −0.008 | 0.076 | 0.019 |
| +yz | −0.008 | 0.017 | −0.016 | 0.067 | 0.002 | −0.001 | 0.019 | 0.014 |
| −yz | 0.008 | −0.019 | 0.014 | −0.066 | −0.002 | 0.001 | 0.019 | 0.014 |
| +xz | −0.007 | −0.003 | −0.008 | 0.003 | 0.077 | −0.018 | 0.022 | 0.021 |
| −xz | 0.008 | 0.001 | 0.008 | −0.001 | −0.076 | 0.018 | 0.021 | 0.022 |
| +xy | 0.001 | 0.004 | 0.007 | −0.001 | −0.018 | 0.036 | 0.010 | 0.016 |
| −xy | −0.001 | −0.006 | −0.008 | 0.001 | 0.018 | −0.036 | 0.010 | 0.016 |

Each column of the stiffness is the difference between two such stresses over 0.012. So C₁₁ = (0.410 − (−0.426))/0.012 = 69.6 GPa. Making the matrix symmetric and giving it the relaxed structure's symmetry changes no entry by more than 0.1 GPa.

| C (GPa) | xx | yy | zz | yz | xz | xy |
| --- | --- | --- | --- | --- | --- | --- |
| xx | 69.6 | 9.8 | 12.8 | −1.3 | −1.3 | 0.2 |
| yy | 9.8 | 23.6 | 10.1 | 3.0 | −0.3 | 0.8 |
| zz | 12.8 | 10.1 | 44.4 | −2.5 | −1.3 | 1.3 |
| yz | −1.3 | 3.0 | −2.5 | 11.1 | 0.4 | −0.2 |
| xz | −1.3 | −0.3 | −1.3 | 0.4 | 12.8 | −3.0 |
| xy | 0.2 | 0.8 | 1.3 | −0.2 | −3.0 | 6.0 |

Its least eigenvalue is 4.8 GPa, so it resists every strain. Its inverse is the compliance S, and one over the sum of S's upper left nine entries is the static bulk modulus under even pressure, 18.3 GPa.

#### Grüneisen parameters

The force constants were calculated again in each of the twelve strained cells. A mode with eigenvector e and angular frequency ω then has γᵢ = −⟨e|∂D/∂εᵢ|e⟩/(2ω²) = −∂ln ω/∂εᵢ, where D is the dynamical matrix, and its volume parameter is the mean of γ along x, y and z. The optical modes at Γ are these. Modes within 0.005 THz share their mean. No separate long-range electric term is added to the phonons, so the splitting of longitudinal from transverse optical modes is missing at Γ and rough near it.

| Mode | THz | Mostly | γ xx | γ yy | γ zz | γ volume |
| --- | --- | --- | --- | --- | --- | --- |
| 4 | 0.94 | Au 50% | 0.27 | −0.08 | 0.55 | 0.25 |
| 5 | 1.00 | Au 63% | 1.44 | −1.05 | 0.12 | 0.17 |
| 6 | 1.05 | Au 74% | 0.53 | −0.77 | 0.21 | −0.01 |
| 7 | 1.21 | Au 68% | 2.04 | 0.58 | −0.25 | 0.79 |
| 8 | 1.30 | Au 74% | 1.17 | 0.93 | 0.24 | 0.78 |
| 9 | 1.37 | Au 56% | 1.05 | 0.95 | 0.28 | 0.76 |
| 10 | 1.43 | Rb 43% | 2.25 | 0.72 | 1.52 | 1.50 |
| 11 | 1.45 | Au 63% | 0.87 | 0.62 | 0.65 | 0.71 |
| 12 | 1.52 | Au 65% | 2.76 | 1.04 | 0.53 | 1.45 |
| 13 | 1.59 | Au 73% | 0.98 | 1.71 | 0.79 | 1.16 |
| 14 | 1.62 | Rb 45% | 0.63 | 2.63 | 0.16 | 1.14 |
| 15 | 1.74 | Rb 61% | 1.10 | −0.02 | 1.65 | 0.91 |
| 16 | 1.79 | Au 42% | 0.79 | 1.38 | 0.77 | 0.98 |
| 17 | 1.81 | Rb 51% | 1.15 | 1.33 | 2.42 | 1.63 |
| 18 | 1.91 | Rb 65% | 2.83 | 2.25 | 1.26 | 2.11 |
| 19 | 2.00 | Rb 67% | 1.21 | 1.61 | 1.67 | 1.49 |
| 20 | 2.10 | Rb 70% | 1.14 | 1.82 | 1.86 | 1.61 |
| 21 | 2.20 | Au 59% | 2.69 | 1.20 | 1.11 | 1.67 |
| 22 | 2.35 | Rb 75% | 0.98 | 1.11 | 1.01 | 1.03 |
| 23 | 2.46 | Rb 78% | 2.23 | 1.98 | 1.42 | 1.88 |
| 24 | 2.77 | K 57% | 2.26 | 0.92 | 1.30 | 1.49 |
| 25 | 2.81 | Rb 64% | 1.66 | 0.75 | 2.06 | 1.49 |
| 26 | 2.95 | Rb 75% | 2.12 | 1.82 | 1.04 | 1.66 |
| 27 | 3.01 | Rb 59% | 1.17 | 2.33 | 0.52 | 1.34 |
| 28 | 3.08 | K 50% | 1.24 | 1.59 | 1.19 | 1.34 |
| 29 | 3.76 | Mg 61% | −0.09 | 0.95 | 0.93 | 0.60 |
| 30 | 3.79 | Mg 76% | −0.81 | 1.39 | 0.37 | 0.32 |
| 31 | 3.91 | K 54% | 0.13 | 1.71 | 0.64 | 0.83 |
| 32 | 4.08 | Mg 87% | 0.64 | 0.75 | 0.98 | 0.79 |
| 33 | 4.33 | Mg 89% | −0.21 | 1.18 | 0.53 | 0.50 |
| 34 | 4.67 | Mg 92% | 0.01 | 0.53 | 1.18 | 0.57 |
| 35 | 4.77 | Mg 92% | 0.65 | 0.62 | 0.46 | 0.58 |
| 36 | 4.86 | Mg 91% | 0.33 | 0.97 | 0.96 | 0.75 |
| 37 | 5.01 | Mg 93% | 0.28 | 0.64 | 0.66 | 0.52 |
| 38 | 5.10 | Mg 90% | 0.26 | 0.59 | 1.40 | 0.75 |
| 39 | 5.29 | Mg 90% | 0.76 | 0.75 | 0.44 | 0.65 |
| 40 | 5.55 | Mg 94% | −0.05 | 0.49 | 1.12 | 0.52 |
| 41 | 5.58 | Mg 92% | −0.11 | 0.51 | 1.39 | 0.60 |
| 42 | 5.86 | Mg 94% | 0.65 | 0.13 | 0.66 | 0.48 |
| 43 | 5.90 | Mg 94% | 0.62 | 0.39 | 0.76 | 0.59 |
| 44 | 6.71 | Mg 92% | 0.67 | 0.85 | 0.95 | 0.82 |
| 45 | 7.37 | Mg 92% | 0.17 | 0.43 | 1.32 | 0.64 |
| 46 | 7.43 | Mg 95% | 0.73 | 0.26 | 2.01 | 1.00 |
| 47 | 7.81 | Mg 94% | 0.26 | 0.67 | 1.24 | 0.72 |
| 48 | 8.25 | Mg 93% | 1.49 | 0.27 | 1.08 | 0.95 |
| 49 | 8.93 | Mg 96% | 0.48 | 0.36 | 1.03 | 0.62 |
| 50 | 9.89 | Mg 93% | 2.71 | 0.15 | 0.26 | 1.04 |
| 51 | 10.06 | Mg 95% | 2.15 | 0.01 | 0.15 | 0.77 |
| 52 | 10.35 | Mg 97% | 2.22 | 0.15 | 0.35 | 0.91 |
| 53 | 10.54 | Mg 94% | 2.06 | 0.13 | 0.13 | 0.77 |
| 54 | 10.60 | Mg 95% | 1.67 | 0.17 | 0.42 | 0.75 |
| 55 | 10.97 | H 92% | 1.88 | 0.82 | 0.46 | 1.05 |
| 56 | 11.47 | H 96% | 2.54 | 0.50 | 0.79 | 1.28 |
| 57 | 12.72 | H 97% | 2.51 | 0.94 | 0.67 | 1.37 |
| 58 | 13.57 | H 95% | 1.48 | 0.89 | 0.43 | 0.93 |
| 59 | 14.21 | H 97% | 2.21 | 1.08 | 0.93 | 1.41 |
| 60 | 14.71 | H 93% | 0.16 | 0.44 | 0.26 | 0.29 |
| 61 | 15.05 | H 96% | 0.73 | 1.43 | 0.56 | 0.91 |
| 62 | 15.14 | H 95% | 0.02 | 0.08 | 0.27 | 0.12 |
| 63 | 15.63 | H 96% | 0.38 | 0.73 | 0.36 | 0.49 |
| 64 | 15.96 | H 97% | 0.24 | 0.25 | 0.44 | 0.31 |
| 65 | 16.40 | H 98% | 0.24 | 1.44 | 0.74 | 0.80 |
| 66 | 16.77 | H 97% | 0.82 | 1.19 | 0.68 | 0.90 |
| 67 | 17.66 | H 97% | 0.79 | 0.87 | 0.70 | 0.79 |
| 68 | 18.56 | H 99% | 0.07 | 0.30 | 0.58 | 0.31 |
| 69 | 18.92 | H 97% | 0.35 | 0.04 | 0.77 | 0.39 |
| 70 | 19.40 | H 96% | 0.25 | 0.53 | 0.55 | 0.44 |
| 71 | 20.20 | H 97% | −0.91 | 0.55 | −0.72 | −0.36 |
| 72 | 20.33 | H 98% | 0.81 | 0.18 | 1.03 | 0.67 |
| 73 | 20.76 | H 98% | 1.49 | 0.33 | 0.60 | 0.81 |
| 74 | 21.89 | H 99% | 0.87 | 0.45 | 0.34 | 0.55 |
| 75 | 21.99 | H 97% | 0.76 | 0.37 | 1.55 | 0.89 |
| 76 | 22.29 | H 98% | 0.96 | 0.36 | 1.47 | 0.93 |
| 77 | 22.76 | H 97% | 1.04 | 0.22 | 0.50 | 0.59 |
| 78 | 23.43 | H 98% | 0.55 | 0.34 | 0.96 | 0.62 |
| 79 | 24.55 | H 98% | 1.11 | 0.31 | 0.93 | 0.78 |
| 80 | 24.65 | H 98% | 0.93 | 0.35 | 1.00 | 0.76 |
| 81 | 24.91 | H 99% | 0.51 | 0.54 | 0.47 | 0.51 |
| 82 | 25.41 | H 99% | 1.01 | 0.40 | 0.42 | 0.61 |
| 83 | 25.58 | H 98% | 1.42 | 0.28 | 0.68 | 0.80 |
| 84 | 25.71 | H 99% | 0.77 | 0.51 | 0.40 | 0.56 |
| 85 | 25.75 | H 98% | 1.42 | 0.24 | 0.27 | 0.64 |
| 86 | 26.46 | H 98% | 1.46 | 0.34 | 0.89 | 0.90 |
| 87 | 26.62 | H 98% | 1.84 | 0.31 | 0.81 | 0.99 |
| 88 | 27.02 | H 99% | 0.32 | 0.64 | 0.53 | 0.50 |
| 89 | 27.31 | H 98% | 1.41 | 0.24 | 0.51 | 0.72 |
| 90 | 27.58 | H 98% | 1.09 | 0.29 | 0.74 | 0.71 |
| 91 | 27.66 | H 99% | 0.76 | 0.94 | 0.49 | 0.73 |
| 92 | 27.96 | H 99% | 1.20 | 0.36 | 0.66 | 0.74 |
| 93 | 28.06 | H 98% | 0.88 | 0.09 | 0.86 | 0.61 |
| 94 | 28.37 | H 98% | 1.03 | 0.31 | 0.77 | 0.70 |
| 95 | 28.70 | H 98% | 0.60 | 0.87 | 0.40 | 0.62 |
| 96 | 29.30 | H 98% | 1.05 | 0.34 | 0.46 | 0.62 |
| 97 | 29.56 | H 99% | 0.73 | 0.11 | 0.28 | 0.37 |
| 98 | 29.93 | H 98% | 1.40 | 0.20 | 0.28 | 0.63 |
| 99 | 30.16 | H 96% | 1.24 | 0.01 | 0.34 | 0.53 |
| 100 | 30.76 | H 98% | 1.24 | 0.15 | 1.35 | 0.91 |
| 101 | 31.19 | H 99% | 1.30 | 0.10 | 0.69 | 0.70 |
| 102 | 31.60 | H 99% | 0.60 | 0.21 | 0.69 | 0.50 |
| 103 | 32.01 | H 99% | 0.80 | 0.23 | 1.01 | 0.68 |
| 104 | 32.22 | H 99% | 1.11 | 0.20 | 0.66 | 0.65 |
| 105 | 32.60 | H 100% | 0.79 | 0.00 | 0.41 | 0.40 |
| 106 | 32.86 | H 99% | 0.85 | 0.17 | 0.67 | 0.56 |
| 107 | 33.27 | H 97% | 1.19 | 0.01 | 0.02 | 0.40 |
| 108 | 33.41 | H 99% | 0.70 | −0.05 | 0.22 | 0.29 |
| 109 | 33.82 | H 99% | 0.94 | 0.12 | 0.40 | 0.49 |
| 110 | 33.93 | H 99% | 1.13 | 0.24 | 0.45 | 0.61 |
| 111 | 34.17 | H 99% | 0.83 | 0.08 | 1.06 | 0.66 |
| 112 | 34.35 | H 99% | 0.67 | 0.22 | 0.83 | 0.58 |
| 113 | 34.91 | H 99% | 0.50 | 0.06 | 0.56 | 0.37 |
| 114 | 35.06 | H 99% | 1.02 | 0.17 | 0.28 | 0.49 |
| 115 | 35.36 | H 99% | 0.82 | 0.26 | 0.63 | 0.57 |
| 116 | 35.71 | H 99% | 1.08 | 0.10 | 0.63 | 0.60 |
| 117 | 35.83 | H 99% | 0.94 | 0.15 | 0.21 | 0.44 |
| 118 | 36.24 | H 99% | 0.97 | 0.20 | 0.42 | 0.53 |
| 119 | 36.62 | H 100% | 0.64 | 0.07 | 0.74 | 0.48 |
| 120 | 37.97 | H 99% | 0.93 | 0.14 | 0.55 | 0.54 |
| 121 | 38.52 | H 99% | 0.60 | 0.07 | 0.93 | 0.53 |
| 122 | 38.89 | H 99% | 0.97 | 0.03 | 0.23 | 0.41 |
| 123 | 39.04 | H 99% | 0.95 | −0.03 | 0.25 | 0.39 |
| 124 | 40.06 | H 98% | 0.92 | 0.14 | 0.26 | 0.44 |
| 125 | 41.96 | H 99% | 0.62 | 0.19 | 1.44 | 0.75 |
| 126 | 42.44 | H 99% | 0.64 | 0.14 | 1.55 | 0.77 |
| 127 | 48.88 | H 99% | 0.16 | −0.06 | 0.92 | 0.34 |
| 128 | 53.21 | H 99% | 0.14 | 0.16 | 0.21 | 0.17 |
| 129 | 53.90 | H 99% | 0.15 | 0.18 | 0.12 | 0.15 |
| 130 | 54.89 | H 99% | 0.14 | 0.23 | 0.20 | 0.19 |
| 131 | 55.02 | H 99% | 0.11 | 0.24 | 0.20 | 0.18 |
| 132 | 61.99 | H 100% | 0.08 | 0.04 | 0.11 | 0.08 |
| 133 | 62.38 | H 100% | 0.07 | 0.02 | 0.10 | 0.06 |
| 134 | 63.29 | H 100% | 0.09 | 0.10 | 0.13 | 0.11 |
| 135 | 63.38 | H 100% | 0.03 | 0.12 | 0.13 | 0.10 |

Over the whole mesh, with the branches numbered by frequency at each wave vector:

| Branch | Range (THz) | Mean γ | Its standard deviation | Heat capacity at 300 K (k) | Mostly |
| --- | --- | --- | --- | --- | --- |
| 1 | 0.18 to 0.73 | 0.07 | 0.55 | 0.999 | Au 61% |
| 2 | 0.26 to 0.86 | 0.62 | 0.49 | 0.999 | Au 66% |
| 3 | 0.35 to 0.97 | 0.60 | 0.46 | 0.998 | Au 66% |
| 4 | 0.88 to 1.04 | 0.60 | 0.36 | 0.998 | Au 61% |
| 5 | 0.96 to 1.11 | 0.56 | 0.41 | 0.998 | Au 66% |
| 6 | 1.02 to 1.21 | 0.83 | 0.37 | 0.997 | Au 68% |
| 7 | 1.15 to 1.25 | 0.82 | 0.24 | 0.997 | Au 73% |
| 8 | 1.21 to 1.32 | 0.93 | 0.19 | 0.997 | Au 78% |
| 9 | 1.29 to 1.39 | 1.14 | 0.17 | 0.996 | Au 73% |
| 10 | 1.34 to 1.49 | 1.40 | 0.23 | 0.996 | Au 64% |
| 11 | 1.43 to 1.55 | 1.42 | 0.19 | 0.995 | Au 57% |
| 12 | 1.48 to 1.62 | 1.45 | 0.19 | 0.995 | Au 52% |
| 13 | 1.58 to 1.70 | 1.48 | 0.25 | 0.994 | Au 50% |
| 14 | 1.62 to 1.76 | 1.44 | 0.24 | 0.994 | Au 46% |
| 15 | 1.68 to 1.87 | 1.35 | 0.17 | 0.993 | Rb 48% |
| 16 | 1.73 to 1.97 | 1.53 | 0.24 | 0.993 | Rb 55% |
| 17 | 1.82 to 2.07 | 1.31 | 0.23 | 0.992 | Rb 58% |
| 18 | 1.93 to 2.18 | 1.45 | 0.21 | 0.991 | Rb 61% |
| 19 | 2.01 to 2.23 | 1.54 | 0.20 | 0.990 | Rb 59% |
| 20 | 2.08 to 2.36 | 1.46 | 0.27 | 0.989 | Rb 57% |
| 21 | 2.20 to 2.46 | 1.40 | 0.26 | 0.988 | Rb 63% |
| 22 | 2.36 to 2.67 | 1.10 | 0.40 | 0.987 | Rb 53% |
| 23 | 2.45 to 2.77 | 1.18 | 0.26 | 0.985 | Rb 37% |
| 24 | 2.63 to 2.88 | 1.30 | 0.21 | 0.984 | Rb 43% |
| 25 | 2.74 to 2.92 | 1.40 | 0.11 | 0.983 | Rb 53% |
| 26 | 2.86 to 3.06 | 1.43 | 0.14 | 0.982 | Rb 52% |
| 27 | 2.94 to 3.15 | 1.47 | 0.12 | 0.981 | Rb 55% |
| 28 | 3.00 to 3.56 | 0.93 | 0.42 | 0.978 | Mg 50% |
| 29 | 3.60 to 3.83 | 0.77 | 0.29 | 0.971 | Mg 62% |
| 30 | 3.73 to 3.99 | 0.71 | 0.32 | 0.969 | Mg 58% |
| 31 | 3.86 to 4.17 | 0.82 | 0.16 | 0.967 | Mg 62% |
| 32 | 3.98 to 4.31 | 0.62 | 0.21 | 0.964 | Mg 80% |
| 33 | 4.22 to 4.54 | 0.69 | 0.18 | 0.961 | Mg 85% |
| 34 | 4.40 to 4.71 | 0.57 | 0.11 | 0.956 | Mg 88% |
| 35 | 4.66 to 5.05 | 0.51 | 0.12 | 0.952 | Mg 88% |
| 36 | 4.89 to 5.18 | 0.72 | 0.16 | 0.948 | Mg 89% |
| 37 | 5.00 to 5.37 | 0.75 | 0.11 | 0.945 | Mg 91% |
| 38 | 5.11 to 5.53 | 0.61 | 0.11 | 0.942 | Mg 93% |
| 39 | 5.30 to 5.67 | 0.57 | 0.08 | 0.938 | Mg 93% |
| 40 | 5.54 to 5.73 | 0.50 | 0.06 | 0.935 | Mg 94% |
| 41 | 5.60 to 5.98 | 0.62 | 0.15 | 0.932 | Mg 94% |
| 42 | 5.76 to 6.13 | 0.65 | 0.14 | 0.928 | Mg 95% |
| 43 | 5.91 to 6.47 | 0.74 | 0.11 | 0.921 | Mg 94% |
| 44 | 6.40 to 6.82 | 0.83 | 0.07 | 0.912 | Mg 92% |
| 45 | 6.66 to 7.35 | 0.75 | 0.06 | 0.903 | Mg 94% |
| 46 | 6.80 to 7.54 | 0.75 | 0.06 | 0.896 | Mg 94% |
| 47 | 7.29 to 7.91 | 0.79 | 0.08 | 0.886 | Mg 94% |
| 48 | 7.70 to 8.37 | 0.88 | 0.05 | 0.873 | Mg 93% |
| 49 | 7.93 to 9.13 | 0.77 | 0.09 | 0.856 | Mg 95% |
| 50 | 8.28 to 9.77 | 0.83 | 0.07 | 0.844 | Mg 95% |
| 51 | 9.14 to 10.13 | 0.58 | 0.18 | 0.827 | Mg 95% |
| 52 | 10.29 to 10.63 | 0.86 | 0.03 | 0.795 | Mg 91% |
| 53 | 10.49 to 11.03 | 0.95 | 0.10 | 0.782 | H 56% |
| 54 | 10.73 to 11.46 | 0.93 | 0.07 | 0.774 | Mg 79% |
| 55 | 10.94 to 11.56 | 0.99 | 0.12 | 0.768 | Mg 54% |
| 56 | 11.40 to 11.66 | 1.20 | 0.15 | 0.759 | H 73% |
| 57 | 12.68 to 12.83 | 1.29 | 0.04 | 0.715 | H 97% |
| 58 | 13.56 to 13.70 | 0.89 | 0.07 | 0.683 | H 95% |
| 59 | 14.12 to 14.25 | 1.34 | 0.06 | 0.662 | H 97% |
| 60 | 14.68 to 15.02 | 0.38 | 0.13 | 0.637 | H 95% |
| 61 | 14.98 to 15.22 | 0.60 | 0.17 | 0.628 | H 96% |
| 62 | 15.15 to 15.66 | 0.31 | 0.14 | 0.618 | H 95% |
| 63 | 15.65 to 15.98 | 0.34 | 0.10 | 0.602 | H 97% |
| 64 | 15.90 to 16.14 | 0.39 | 0.07 | 0.594 | H 97% |
| 65 | 16.31 to 16.48 | 0.79 | 0.04 | 0.580 | H 98% |
| 66 | 16.70 to 16.79 | 0.89 | 0.03 | 0.568 | H 97% |
| 67 | 17.64 to 17.73 | 0.87 | 0.02 | 0.534 | H 97% |
| 68 | 18.38 to 18.61 | 0.26 | 0.04 | 0.505 | H 98% |
| 69 | 18.74 to 19.12 | 0.39 | 0.05 | 0.490 | H 98% |
| 70 | 19.27 to 20.09 | 0.36 | 0.09 | 0.467 | H 97% |
| 71 | 20.03 to 20.28 | −0.12 | 0.11 | 0.448 | H 98% |
| 72 | 20.34 to 20.73 | 0.62 | 0.16 | 0.438 | H 97% |
| 73 | 20.77 to 21.55 | 0.52 | 0.12 | 0.413 | H 98% |
| 74 | 21.70 to 22.10 | 0.77 | 0.09 | 0.393 | H 97% |
| 75 | 21.99 to 22.57 | 0.81 | 0.13 | 0.380 | H 98% |
| 76 | 22.31 to 23.03 | 0.77 | 0.11 | 0.366 | H 98% |
| 77 | 22.77 to 23.31 | 0.62 | 0.14 | 0.357 | H 98% |
| 78 | 23.35 to 24.49 | 0.79 | 0.11 | 0.337 | H 98% |
| 79 | 24.09 to 24.64 | 0.78 | 0.10 | 0.318 | H 98% |
| 80 | 24.51 to 24.92 | 0.71 | 0.09 | 0.311 | H 98% |
| 81 | 24.87 to 25.15 | 0.58 | 0.03 | 0.304 | H 99% |
| 82 | 25.08 to 25.46 | 0.64 | 0.07 | 0.297 | H 99% |
| 83 | 25.39 to 25.67 | 0.62 | 0.06 | 0.292 | H 99% |
| 84 | 25.59 to 25.77 | 0.63 | 0.05 | 0.286 | H 99% |
| 85 | 25.75 to 26.02 | 0.64 | 0.05 | 0.283 | H 99% |
| 86 | 26.42 to 26.82 | 0.79 | 0.05 | 0.264 | H 98% |
| 87 | 26.65 to 27.00 | 0.72 | 0.17 | 0.259 | H 98% |
| 88 | 26.89 to 27.17 | 0.58 | 0.06 | 0.255 | H 99% |
| 89 | 27.29 to 27.51 | 0.75 | 0.03 | 0.246 | H 98% |
| 90 | 27.52 to 27.70 | 0.71 | 0.03 | 0.242 | H 98% |
| 91 | 27.67 to 27.82 | 0.71 | 0.02 | 0.239 | H 99% |
| 92 | 27.95 to 28.33 | 0.72 | 0.04 | 0.231 | H 98% |
| 93 | 28.10 to 28.75 | 0.71 | 0.04 | 0.223 | H 98% |
| 94 | 28.41 to 28.87 | 0.67 | 0.05 | 0.219 | H 98% |
| 95 | 28.72 to 29.14 | 0.70 | 0.05 | 0.212 | H 98% |
| 96 | 29.11 to 29.50 | 0.58 | 0.04 | 0.206 | H 98% |
| 97 | 29.45 to 29.97 | 0.53 | 0.08 | 0.199 | H 98% |
| 98 | 29.85 to 30.41 | 0.69 | 0.12 | 0.191 | H 98% |
| 99 | 30.18 to 30.87 | 0.77 | 0.10 | 0.183 | H 98% |
| 100 | 30.48 to 31.18 | 0.68 | 0.07 | 0.176 | H 98% |
| 101 | 30.98 to 31.55 | 0.68 | 0.09 | 0.171 | H 99% |
| 102 | 31.34 to 32.00 | 0.57 | 0.07 | 0.165 | H 98% |
| 103 | 31.84 to 32.24 | 0.63 | 0.08 | 0.158 | H 99% |
| 104 | 32.09 to 32.48 | 0.53 | 0.08 | 0.154 | H 99% |
| 105 | 32.59 to 32.83 | 0.46 | 0.03 | 0.148 | H 99% |
| 106 | 32.85 to 33.23 | 0.51 | 0.05 | 0.143 | H 99% |
| 107 | 33.17 to 33.39 | 0.40 | 0.05 | 0.139 | H 99% |
| 108 | 33.40 to 33.79 | 0.44 | 0.06 | 0.135 | H 99% |
| 109 | 33.67 to 34.08 | 0.52 | 0.06 | 0.131 | H 99% |
| 110 | 33.93 to 34.20 | 0.60 | 0.06 | 0.129 | H 99% |
| 111 | 34.09 to 34.52 | 0.52 | 0.05 | 0.126 | H 99% |
| 112 | 34.27 to 34.93 | 0.52 | 0.05 | 0.122 | H 99% |
| 113 | 34.79 to 35.19 | 0.46 | 0.07 | 0.117 | H 99% |
| 114 | 35.04 to 35.40 | 0.50 | 0.05 | 0.114 | H 99% |
| 115 | 35.32 to 35.64 | 0.50 | 0.02 | 0.111 | H 99% |
| 116 | 35.70 to 35.97 | 0.54 | 0.05 | 0.108 | H 99% |
| 117 | 35.84 to 36.20 | 0.49 | 0.05 | 0.105 | H 99% |
| 118 | 36.18 to 36.52 | 0.48 | 0.06 | 0.102 | H 99% |
| 119 | 36.55 to 37.02 | 0.41 | 0.04 | 0.097 | H 99% |
| 120 | 37.38 to 38.04 | 0.47 | 0.04 | 0.087 | H 99% |
| 121 | 37.99 to 38.51 | 0.58 | 0.06 | 0.083 | H 99% |
| 122 | 38.31 to 38.96 | 0.45 | 0.05 | 0.079 | H 99% |
| 123 | 39.05 to 39.28 | 0.46 | 0.02 | 0.075 | H 99% |
| 124 | 39.97 to 40.31 | 0.41 | 0.01 | 0.067 | H 99% |
| 125 | 41.96 to 42.09 | 0.73 | 0.01 | 0.055 | H 99% |
| 126 | 42.36 to 42.49 | 0.79 | 0.01 | 0.052 | H 100% |
| 127 | 48.88 to 49.02 | 0.34 | 0.00 | 0.024 | H 98% |
| 128 | 53.21 to 53.33 | 0.16 | 0.00 | 0.014 | H 99% |
| 129 | 53.89 to 53.94 | 0.15 | 0.00 | 0.013 | H 99% |
| 130 | 54.80 to 55.01 | 0.19 | 0.00 | 0.012 | H 99% |
| 131 | 55.01 to 55.55 | 0.18 | 0.01 | 0.011 | H 99% |
| 132 | 61.99 to 62.01 | 0.08 | 0.00 | 0.005 | H 100% |
| 133 | 62.37 to 62.40 | 0.06 | 0.00 | 0.005 | H 100% |
| 134 | 63.28 to 63.31 | 0.11 | 0.00 | 0.004 | H 100% |
| 135 | 63.38 to 63.40 | 0.10 | 0.00 | 0.004 | H 100% |

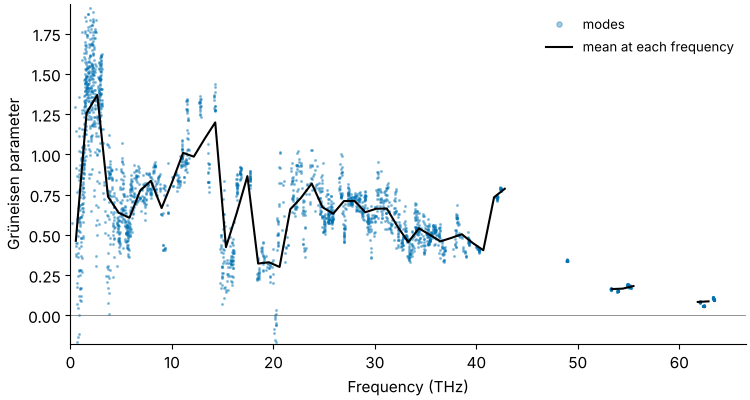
The volume Grüneisen parameters of 2,500 modes of S8 picked at random from the mesh, of which 13 lie outside the plot. A positive one softens as the crystal swells. Modes with a negative one hold 1.7% of the heat capacity at 300 K.

#### Expansion to first order

Warming at a fixed cell builds up a thermal pressure, positive in compression, whose slope with temperature is Σ c·γᵢ/V over the modes, where c is a mode's heat capacity. Letting the cell yield turns that into α = S·Σ c·γ/V. At 300 K, Cv = 1.6176 k per atom and V = 14.907 Å³ per atom, so Cv/V = 1.4982 MPa/K.

| Direction | γ, weighted by heat capacity | Thermal pressure's slope (MPa/K) | α (10⁻⁶/K) |
| --- | --- | --- | --- |
| xx | 1.032 | 1.546 | 14.39 |
| yy | 0.773 | 1.158 | 36.84 |
| zz | 0.797 | 1.194 | 15.02 |
| yz | 0.056 | 0.084 | 2.44 |
| xz | 0.018 | 0.026 | 2.49 |
| xy | −0.032 | −0.048 | −15.11 |

The first three add up to a volume coefficient of 66.2×10⁻⁶/K, and the shears are engineering strains. The tensor's principal values are 11.4, 15.7, 39.2×10⁻⁶/K. Zero-point motion alone swells the static cell by 2.93% in volume. The heat capacity at constant pressure adds T·V·α·C·α, which is 0.0272 k per atom at 300 K.

| T (K) | γ = αBV/Cv | α along a (10⁻⁶/K) | along b | along c | α volume | Volume over the static one (%) | Cp (J/(K mol of atoms)) |
| --- | --- | --- | --- | --- | --- | --- | --- |
| 30 | 0.983 | 3.79 | 11.31 | 2.01 | 16.96 | 2.952 | 2.840 |
| 40 | 1.019 | 4.80 | 15.82 | 3.10 | 23.54 | 2.972 | 3.806 |
| 50 | 1.024 | 5.44 | 19.31 | 4.06 | 28.66 | 2.999 | 4.616 |
| 75 | 0.998 | 6.52 | 24.92 | 5.95 | 37.40 | 3.082 | 6.183 |
| 100 | 0.969 | 7.49 | 28.13 | 7.30 | 43.04 | 3.183 | 7.342 |
| 125 | 0.944 | 8.45 | 30.39 | 8.29 | 47.26 | 3.296 | 8.288 |
| 150 | 0.922 | 9.37 | 32.22 | 9.09 | 50.76 | 3.419 | 9.127 |
| 200 | 0.881 | 11.10 | 35.15 | 10.48 | 56.67 | 3.688 | 10.692 |
| 250 | 0.844 | 12.77 | 37.32 | 11.83 | 61.77 | 3.984 | 12.211 |
| 300 | 0.810 | 14.39 | 38.88 | 13.15 | 66.25 | 4.304 | 13.675 |
| 350 | 0.782 | 15.89 | 39.98 | 14.40 | 70.11 | 4.646 | 15.040 |
| 400 | 0.759 | 17.22 | 40.75 | 15.53 | 73.41 | 5.005 | 16.279 |
| 450 | 0.740 | 18.39 | 41.31 | 16.54 | 76.19 | 5.379 | 17.386 |
| 500 | 0.725 | 19.38 | 41.71 | 17.43 | 78.53 | 5.766 | 18.364 |
| 600 | 0.701 | 20.96 | 42.22 | 18.86 | 82.15 | 6.570 | 19.989 |
| 700 | 0.685 | 22.10 | 42.52 | 19.93 | 84.75 | 7.405 | 21.258 |

Under 30 K the mesh is too coarse for the few modes that count. By 800 K the strain from warming has passed 1.7% in the mean or 3% in one direction, and a theory of first order gives no value.

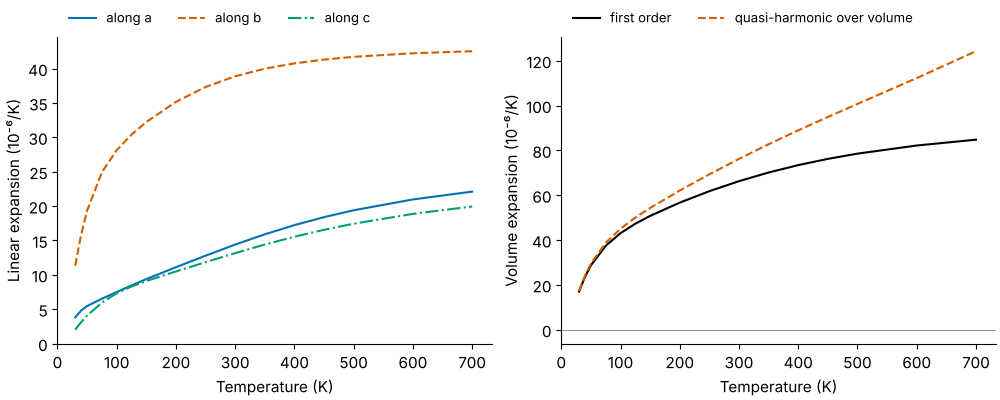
The coefficients of thermal expansion of S8, along the conventional cell's axes to first order (left) and of its volume (right). The first-order curves end before the strain from warming passes 1.7% in the mean or 3% in one direction. The quasi-harmonic curve ends where its least free energy leaves the volumes in the fit, or at 1,000 K.

#### The quasi-harmonic approximation over volume

At each of these volumes the cell's shape and the atoms were relaxed in the static potential, and the phonons were calculated again. Energies are in meV per atom, the static one being measured from the static minimum.

| Change (%) | Volume (Å³/atom) | Static energy | Static pressure (GPa) | Lowest mode (THz) | Mean (THz) | Phonons' free energy at 0 K | 300 K | 600 K | 900 K | In the fit |
| --- | --- | --- | --- | --- | --- | --- | --- | --- | --- | --- |
| −3.5 | 14.385 | 1.11 | 0.700 | 0.19 | 20.229 | 125.49 | 94.27 | 18.80 | −86.80 | yes |
| −2.0 | 14.609 | 0.35 | 0.387 | 0.19 | 20.108 | 124.74 | 93.23 | 17.25 | −88.94 | yes |
| −1.0 | 14.758 | 0.09 | 0.189 | 0.18 | 20.027 | 124.24 | 92.53 | 16.20 | −90.40 | yes |
| 0.0 | 14.907 | 0.00 | 0.000 | 0.18 | 19.947 | 123.74 | 91.82 | 15.14 | −91.86 | yes |
| 1.0 | 15.056 | 0.08 | −0.177 | 0.18 | 19.866 | 123.24 | 91.08 | 13.99 | −93.46 | yes |
| 2.0 | 15.205 | 0.33 | −0.350 | 0.18 | 19.789 | 122.76 | 90.45 | 13.07 | −94.72 | yes |
| 3.5 | 15.429 | 0.99 | −0.590 | 0.17 | 19.673 | 122.04 | 89.37 | 11.42 | −97.02 | yes |
| 5.0 | 15.652 | 1.96 | −0.806 | 0.18 | 19.565 | 121.37 | 88.36 | 9.86 | −99.20 | yes |
| 7.0 | 15.950 | 3.71 | −1.074 | 0.16 | 19.417 | 120.45 | 86.98 | 7.73 | −102.18 | yes |
| 9.5 | 16.323 | 6.55 | −1.359 | 0.14 | 19.246 | 119.39 | 85.31 | 5.10 | −105.87 | yes |

The static energy is fitted by a third-order Birch–Murnaghan curve, which gives the calculated pressures within 0.01 GPa, and the phonons' free energy by a parabola, which misses it at 300 K by at most 0.038 meV per atom. Their sum F is least at the equilibrium volume. There B = V·∂²F/∂V², α = (∂s/∂V)/B with s the entropy, and Cp = Cv + T·V·B·α².

| T (K) | Volume (Å³/atom) | B (GPa) | α volume (10⁻⁶/K) | The same to first order | Cp (J/(K mol of atoms)) |
| --- | --- | --- | --- | --- | --- |
| 0 | 15.3502 | 16.9 | 0.0 | 0.0 | 0.000 |
| 50 | 15.3604 | 16.8 | 29.5 | 28.7 | 4.721 |
| 75 | 15.3740 | 16.7 | 38.8 | 37.4 | 6.280 |
| 100 | 15.3900 | 16.6 | 45.0 | 43.0 | 7.437 |
| 125 | 15.4084 | 16.4 | 50.0 | 47.3 | 8.387 |
| 150 | 15.4282 | 16.3 | 54.3 | 50.8 | 9.236 |
| 200 | 15.4733 | 16.0 | 62.1 | 56.7 | 10.828 |
| 250 | 15.5241 | 15.7 | 69.3 | 61.8 | 12.381 |
| 300 | 15.5808 | 15.3 | 76.2 | 66.2 | 13.878 |
| 350 | 15.6428 | 15.0 | 82.7 | 70.1 | 15.275 |
| 400 | 15.7102 | 14.6 | 88.9 | 73.4 | 16.547 |
| 450 | 15.7824 | 14.3 | 94.9 | 76.2 | 17.688 |
| 500 | 15.8599 | 13.9 | 100.7 | 78.5 | 18.707 |
| 600 | 16.0295 | 13.1 | 112.2 | 82.2 | 20.435 |
| 700 | 16.2203 | 12.2 | 124.2 | 84.8 | 21.857 |

By 800 K the least free energy has left the volumes in the fit, and no value is given.

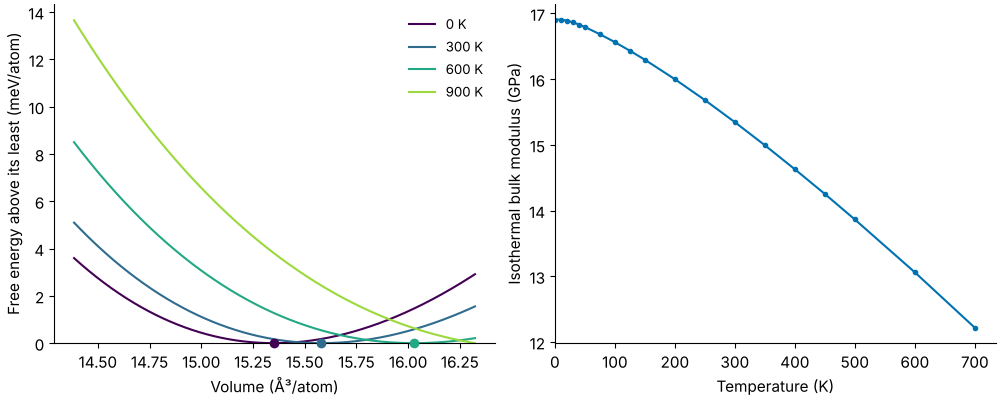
The fitted quasi-harmonic free energy of S8 against volume, each curve measured from its own lowest value, with a dot on each minimum that lies inside the range (left). The bulk modulus is the curvature at the minimum (right).

#### Error bars

The first-order calculation was repeated with a supercell of 1350 atoms, a mesh of 6×4×6 and strains of ±1.0%. Its lowest mode is 0.26 THz. At 300 K the two runs give the following.

| Run | α along a (10⁻⁶/K) | along b | along c | α volume | γ = αBV/Cv | Static B (GPa) | Cp (J/(K mol of atoms)) | Entropy (J/(K mol of atoms)) |
| --- | --- | --- | --- | --- | --- | --- | --- | --- |
| Main | 14.39 | 38.88 | 13.15 | 66.25 | 0.81 | 18.33 | 13.67 | 18.67 |
| Repeated | 15.88 | 32.02 | 14.38 | 61.38 | 0.75 | 18.37 | 13.65 | 18.67 |

The fit over volume was repeated without an outer volume.

| Fit | B (GPa) | α volume (10⁻⁶/K) |
| --- | --- | --- |
| All volumes | 15.34 | 76.19 |
| Without the smallest | 15.41 | 75.84 |
| Without the largest | 15.35 | 76.04 |

| Value | Source | Arithmetic | Change |
| --- | --- | --- | --- |
| Volume expansion, first order (10⁻⁶/K) | supercell, mesh and strain | 61.38 − 66.25 | −4.87 |
| Volume expansion, first order (10⁻⁶/K) | the two theories | 76.19 − 66.25 | 9.94 |
| Volume expansion, quasi-harmonic over volume (10⁻⁶/K) | the two theories | 66.25 − 76.19 | −9.94 |
| Volume expansion, quasi-harmonic over volume (10⁻⁶/K) | the fit's range | 75.84 − 76.19 | −0.35 |
| Grüneisen parameter, αBV/Cv | supercell, mesh and strain | 0.75 − 0.81 | −0.06 |
| Grüneisen parameter, αBV/Cv | the two theories | 9.94 × 0.0122, which is BV/Cv in 10⁶ K | 0.12 |
| Cp (J/(K mol of atoms)) | supercell, mesh and strain | 13.65 − 13.67 | −0.02 |
| Cp (J/(K mol of atoms)) | the expansion's bar | 2 × 11.07/66.25 × 0.23, which is Cp − Cv | 0.08 |
| Vibrational entropy (J/(K mol of atoms)) | supercell, mesh and strain | 18.67 − 18.67 | 0.00 |
| Static bulk modulus (GPa) | supercell, mesh and strain | 18.37 − 18.33 | 0.04 |
| Bulk modulus, quasi-harmonic over volume (GPa) | the fit's range | 15.41 − 15.34 | 0.07 |

A value's bar is the root of the sum of the squares of its changes, and at least one in the last place that is printed.

### The polymorph's values

| At 300 K | Value | Error bar | The bar covers |
| --- | --- | --- | --- |
| Volume expansion, first order (10⁻⁶/K) | 66.2 | ±11.1 | supercell, mesh and strain; the two theories |
| Volume expansion, quasi-harmonic over volume (10⁻⁶/K) | 76.2 | ±9.9 | the two theories; the fit's range |
| Grüneisen parameter, αBV/Cv | 0.81 | ±0.13 | supercell, mesh and strain; the two theories |
| Cp (J/(K mol of atoms)) | 13.67 | ±0.08 | supercell, mesh and strain; the expansion's bar |
| Vibrational entropy (J/(K mol of atoms)) | 18.67 | ±0.01 | supercell, mesh and strain |
| Static bulk modulus (GPa) | 18.3 | ±0.1 | supercell, mesh and strain |
| Bulk modulus, quasi-harmonic over volume (GPa) | 15.3 | ±0.1 | the fit's range |
| Cp (J/(g K)) | 0.435 | ±0.003 | supercell, mesh and strain; the expansion's bar |
| Debye temperature of the hot limit, from the mean square frequency (K) | 1591 | not calculated | nothing |

The linear expansion of S8 at 300 K, to first order and in 10⁻⁶/K, is:

| Run | Along a | Along b | Along c | Least principal value | Middle | Greatest |
| --- | --- | --- | --- | --- | --- | --- |
| Main | 14.4 | 38.9 | 13.1 | 11.4 | 15.7 | 39.2 |
| Repeated with other settings | 15.9 | 32.0 | 14.4 | 13.4 | 14.1 | 33.9 |

As a test, six supercells were drawn from the harmonic phonons' own distribution of displacements, with zero-point motion. This is the rms force that the harmonic constants miss in them, as a share of the whole, at the first of 100, 300 and 600 K where it passes 40%. The test's supercell is smaller than the phonons', and has harmonic constants of its own. A large share need not shift an element's mean frequency much.

| T (K) | All atoms of S8 | H | Mg | K | Rb | Au |
| --- | --- | --- | --- | --- | --- | --- |
| 100 | 38% | 36% | 46% | 38% | 33% | 37% |
| 600 | 48% | 48% | 48% | 47% | 58% | 47% |

No bar covers anharmonicity beyond the quasi-harmonic level or the functional's error. In S8 48% of the rms force at 600 K isn't harmonic, so its values at that temperature and above are rough. For Mg in S8 46% of the rms force isn't harmonic at 100 K, so that element's motion is rough from there. No separate long-range electric term is added to the phonons, so the splitting of longitudinal from transverse optical modes is missing at Γ and rough near it. Values above room temperature assume that the phase survives.

## Inelastic neutron scattering of polymorph S8

The phonons here are calculated in the learned interatomic potential that was used for the structure search.

A neutron that creates a phonon loses that phonon's energy, so the scattering at each momentum transfer Q maps the spectrum. For one mode of angular frequency ω and eigenvector e, the strength is |Σ b·exp(−Q·U·Q/2)·(Q·e)/√m|²·(n + 1)·ħ/(2ω). Σ runs over the primitive cell's N atoms, b is the natural element's coherent scattering length in pymatgen's table, U the atom's mean square displacement, m its mass and n the mode's occupation. The dynamical matrix is taken at Q with the atoms' positions in its phases, so e already holds the phase factor through which the atoms interfere. S(Q, E) is the sum of the strengths in an energy bin, averaged over the directions of Q, and divided by N and by the bin's width. Modes under 0.1 THz are left out.

### Polymorph S8

The phonons are the learned potential's, from a supercell of 2970 atoms. In each of 40 shells of Q, 0.25 1/Å thick, 100 vectors were drawn at random. The table gives S(Q, E) in thousandths of fm² per meV and atom, averaged over ranges of Q in 1/Å. Empty rows are skipped. Below the optical modes the scattering comes from few of the vectors, and is the least sure. Warming fills the low modes, but its thermal factor also weakens every one-phonon line, so the warm spectrum can lie under the cold one at high energies.

| Energy (meV) | 20 K, Q 0 to 2 | 20 K, Q 2 to 4 | 20 K, Q 4 to 6 | 20 K, Q 6 to 8 | 20 K, Q 8 to 10 | 300 K, Q 2 to 10 |
| --- | --- | --- | --- | --- | --- | --- |
| 0.0 to 2.6 | 1.3 | 15.2 | 34.7 | 63.2 | 77.9 | 193.2 |
| 2.6 to 5.2 | 6.2 | 61.5 | 120.7 | 214.9 | 291.6 | 355.8 |
| 5.2 to 7.8 | 5.1 | 42.8 | 93.6 | 161.2 | 234.6 | 196.3 |
| 7.8 to 10.4 | 3.4 | 25.6 | 63.4 | 98.0 | 151.0 | 104.2 |
| 10.4 to 13.0 | 2.1 | 18.7 | 46.7 | 71.6 | 103.4 | 65.8 |
| 13.0 to 15.6 | 0.5 | 7.4 | 18.1 | 26.0 | 41.7 | 27.4 |
| 15.6 to 18.2 | 1.6 | 18.1 | 42.0 | 58.6 | 88.1 | 53.3 |
| 18.2 to 20.8 | 1.3 | 13.9 | 31.7 | 43.7 | 66.9 | 38.5 |
| 20.8 to 23.4 | 1.7 | 14.9 | 39.1 | 55.2 | 80.7 | 44.3 |
| 23.4 to 26.0 | 1.2 | 8.9 | 24.2 | 34.8 | 50.3 | 26.4 |
| 26.0 to 28.6 | 0.7 | 6.2 | 16.8 | 21.7 | 36.4 | 17.0 |
| 28.6 to 31.2 | 0.8 | 5.2 | 13.9 | 20.5 | 30.3 | 14.1 |
| 31.2 to 33.8 | 0.7 | 4.1 | 10.1 | 13.2 | 21.0 | 9.3 |
| 33.8 to 36.4 | 0.5 | 3.0 | 6.4 | 9.6 | 16.1 | 6.6 |
| 36.4 to 39.0 | 0.6 | 3.0 | 7.4 | 10.4 | 16.6 | 6.9 |
| 39.0 to 41.6 | 0.3 | 1.1 | 2.4 | 4.5 | 6.6 | 2.7 |
| 41.6 to 44.1 | 0.6 | 3.9 | 8.1 | 12.3 | 15.6 | 6.8 |
| 44.1 to 46.7 | 1.6 | 12.6 | 24.0 | 25.8 | 22.1 | 11.0 |
| 46.7 to 49.3 | 1.5 | 13.3 | 25.9 | 27.3 | 22.4 | 12.1 |
| 51.9 to 54.5 | 1.6 | 10.0 | 18.9 | 19.5 | 13.8 | 7.6 |
| 54.5 to 57.1 | 1.6 | 9.6 | 16.7 | 17.9 | 13.0 | 6.9 |
| 57.1 to 59.7 | 1.5 | 9.7 | 17.1 | 18.3 | 14.1 | 7.4 |
| 59.7 to 62.3 | 1.3 | 11.1 | 20.3 | 22.7 | 18.0 | 10.3 |
| 62.3 to 64.9 | 1.7 | 15.5 | 28.1 | 31.0 | 23.6 | 14.0 |
| 64.9 to 67.5 | 1.9 | 17.0 | 31.2 | 33.7 | 24.9 | 16.1 |
| 67.5 to 70.1 | 2.5 | 15.9 | 30.6 | 31.8 | 26.2 | 11.7 |
| 72.7 to 75.3 | 1.5 | 7.6 | 14.3 | 15.2 | 12.8 | 5.3 |
| 75.3 to 77.9 | 1.0 | 9.3 | 17.7 | 18.3 | 15.4 | 10.1 |
| 77.9 to 80.5 | 1.3 | 8.9 | 15.8 | 17.5 | 14.9 | 9.1 |
| 80.5 to 83.1 | 0.9 | 6.9 | 12.5 | 13.5 | 10.4 | 7.2 |
| 83.1 to 85.7 | 1.4 | 13.1 | 24.7 | 30.3 | 25.1 | 15.5 |
| 85.7 to 88.3 | 0.5 | 4.1 | 7.8 | 9.5 | 7.7 | 4.8 |
| 88.3 to 90.9 | 0.9 | 8.3 | 15.8 | 18.7 | 15.0 | 9.8 |
| 90.9 to 93.5 | 0.9 | 9.4 | 18.0 | 20.2 | 17.2 | 10.9 |
| 93.5 to 96.1 | 1.2 | 11.5 | 22.1 | 24.6 | 20.3 | 13.1 |
| 96.1 to 98.7 | 0.5 | 4.6 | 8.7 | 10.0 | 8.8 | 5.2 |
| 98.7 to 101.3 | 0.6 | 5.3 | 10.0 | 9.9 | 8.8 | 5.4 |
| 101.3 to 103.9 | 2.0 | 14.5 | 27.2 | 31.1 | 23.7 | 12.4 |
| 103.9 to 106.5 | 2.9 | 16.8 | 30.3 | 31.4 | 25.7 | 13.6 |
| 106.5 to 109.1 | 1.0 | 6.6 | 12.2 | 14.2 | 11.5 | 6.2 |
| 109.1 to 111.7 | 1.4 | 13.1 | 25.5 | 30.5 | 25.9 | 14.3 |
| 111.7 to 114.3 | 1.5 | 13.5 | 26.2 | 29.5 | 25.0 | 14.5 |
| 114.3 to 116.9 | 1.6 | 12.8 | 23.1 | 26.3 | 23.6 | 12.3 |
| 116.9 to 119.5 | 1.3 | 11.2 | 21.2 | 24.9 | 21.5 | 12.0 |
| 119.5 to 122.1 | 1.2 | 10.1 | 19.0 | 23.0 | 19.9 | 11.4 |
| 122.1 to 124.7 | 0.9 | 7.9 | 15.6 | 19.3 | 16.6 | 9.7 |
| 124.7 to 127.3 | 1.0 | 7.1 | 15.6 | 17.9 | 16.0 | 9.5 |
| 127.3 to 129.8 | 1.4 | 9.4 | 17.0 | 22.2 | 19.4 | 11.4 |
| 129.8 to 132.4 | 1.4 | 7.7 | 14.3 | 18.3 | 16.0 | 9.1 |
| 132.4 to 135.0 | 1.5 | 8.1 | 15.3 | 19.8 | 17.5 | 9.7 |
| 135.0 to 137.6 | 1.9 | 8.9 | 17.6 | 22.0 | 19.9 | 11.3 |
| 137.6 to 140.2 | 2.3 | 10.3 | 21.0 | 26.3 | 22.5 | 13.1 |
| 140.2 to 142.8 | 2.6 | 12.3 | 25.0 | 32.3 | 27.6 | 16.0 |
| 142.8 to 145.4 | 1.6 | 6.5 | 14.1 | 17.9 | 16.6 | 9.1 |
| 145.4 to 148.0 | 2.6 | 9.6 | 19.1 | 23.8 | 21.4 | 12.1 |
| 148.0 to 150.6 | 2.5 | 9.0 | 19.7 | 26.1 | 22.4 | 12.5 |
| 150.6 to 153.2 | 1.3 | 4.5 | 9.9 | 12.2 | 10.7 | 6.1 |
| 153.2 to 155.8 | 0.2 | 1.0 | 2.0 | 1.9 | 1.9 | 1.2 |
| 155.8 to 158.4 | 1.9 | 6.1 | 12.1 | 16.0 | 14.5 | 8.2 |
| 158.4 to 161.0 | 1.3 | 4.4 | 8.2 | 12.1 | 10.8 | 5.8 |
| 161.0 to 163.6 | 1.2 | 4.2 | 8.5 | 10.4 | 10.0 | 5.5 |
| 163.6 to 166.2 | 0.5 | 2.0 | 3.7 | 4.9 | 4.1 | 2.4 |
| 166.2 to 168.8 | 0.6 | 1.8 | 3.9 | 4.3 | 3.8 | 2.3 |
| 171.4 to 174.0 | 0.9 | 2.8 | 6.5 | 9.0 | 8.6 | 4.6 |
| 174.0 to 176.6 | 1.2 | 3.7 | 8.0 | 11.4 | 10.4 | 5.7 |
| 200.0 to 202.6 | 0.6 | 2.7 | 5.4 | 7.5 | 6.4 | 3.2 |
| 202.6 to 205.2 | 0.0 | 0.3 | 0.6 | 0.6 | 0.4 | 0.3 |
| 218.1 to 220.7 | 0.4 | 2.9 | 6.1 | 7.6 | 7.2 | 2.3 |
| 220.7 to 223.3 | 0.3 | 2.9 | 6.2 | 7.9 | 7.6 | 2.4 |
| 225.9 to 228.5 | 0.7 | 4.9 | 10.6 | 13.2 | 12.2 | 3.8 |
| 228.5 to 231.1 | 0.1 | 0.5 | 0.6 | 1.1 | 1.0 | 0.3 |
| 254.5 to 257.1 | 0.5 | 2.5 | 4.9 | 7.1 | 6.1 | 1.9 |
| 257.1 to 259.7 | 0.5 | 2.4 | 4.9 | 7.1 | 6.6 | 2.0 |
| 259.7 to 262.3 | 1.1 | 4.8 | 9.3 | 13.7 | 12.1 | 3.5 |

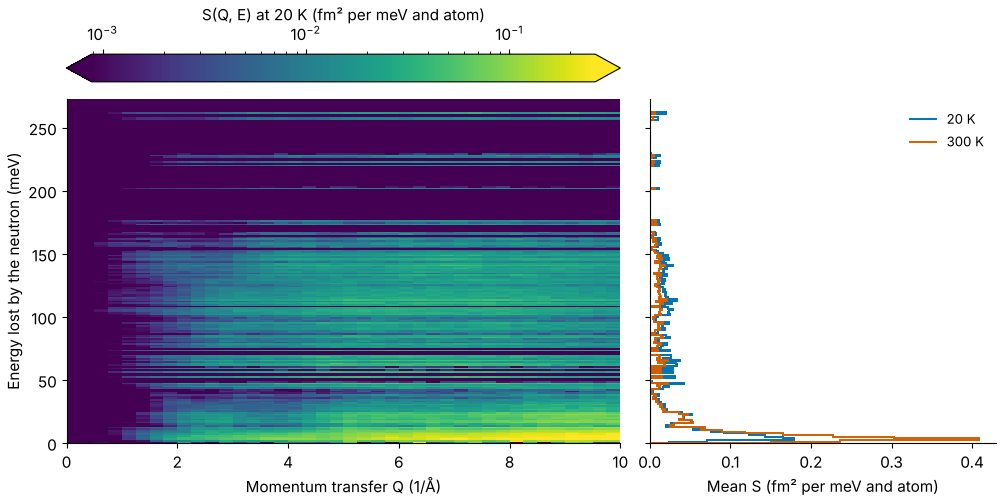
The coherent one-phonon scattering by a powder of S8 at 20 K (left, on a logarithmic scale), and its mean over Q from 2 to 10 1/Å at two temperatures (right). The speckle comes from sampling 100 vectors in each shell of Q.

These are the peaks of the mean spectrum at 20 K. A peak is a bin, 1.30 meV wide, that stands over three combined standard errors above the dip between it and any higher one. The search starts after the first bin that lies wholly above 0.1 THz, and at most the ten highest are listed.

| Energy (meV) | THz | S (fm² per meV and atom) | Standard error of S over ten batches of directions |
| --- | --- | --- | --- |
| 3.2 | 0.78 | 0.1794 | ±0.0043 |
| 12.3 | 2.98 | 0.0667 | ±0.0014 |
| 16.2 | 3.92 | 0.0518 | ±0.0014 |
| 22.7 | 5.49 | 0.0525 | ±0.0010 |
| 47.4 | 11.46 | 0.0422 | ±0.0009 |
| 52.6 | 12.72 | 0.0311 | ±0.0006 |
| 59.1 | 14.29 | 0.0290 | ±0.0009 |
| 61.7 | 14.91 | 0.0340 | ±0.0009 |
| 65.6 | 15.86 | 0.0371 | ±0.0008 |
| 113.6 | 27.47 | 0.0333 | ±0.0004 |

### Limits

As a test, six supercells were drawn from the harmonic phonons' own distribution of displacements, with zero-point motion. This is the rms force that the harmonic constants miss in them, as a share of the whole, at the first of 100, 300 and 600 K where it passes 40%. The test's supercell is smaller than the phonons', and has harmonic constants of its own. A large share need not shift an element's mean frequency much.

| T (K) | All atoms of S8 | H | Mg | K | Rb | Au |
| --- | --- | --- | --- | --- | --- | --- |
| 100 | 38% | 36% | 46% | 38% | 33% | 37% |
| 600 | 48% | 48% | 48% | 47% | 58% | 47% |

The bars cover the sampling alone. Incoherent scattering, absorption, scattering by several phonons and the modes' widths are left out, as is which Q and E an instrument can reach. In S8 48% of the rms force at 600 K isn't harmonic, so its values at that temperature and above are rough. For Mg in S8 46% of the rms force isn't harmonic at 100 K, so that element's motion is rough from there. No separate long-range electric term is added to the phonons, so the splitting of longitudinal from transverse optical modes is missing at Γ and rough near it. Ordinary hydrogen scatters mostly incoherently, so a measured spectrum would follow its own motion instead.

## Powder patterns and thermal motion of polymorph S8

DFT here is VASP in r²SCAN+rVV10.

The phonons here are calculated in the learned interatomic potential that was used for the structure search.

A powder pattern is how a laboratory would recognise the phase. The lines' places follow from the cell by Bragg's law, λ = 2d sin θ, and their strengths from the structure factor F = Σ f·exp(−2π² g·U·g)·exp(2πi g·r), summed over the atoms. Here g is the reciprocal vector of length 1/d, r an atom's place, U its tensor of mean square displacements, and f its scattering strength. For X-rays f starts at the atomic number and falls with sin θ/λ, and for neutrons it's a fixed length, which doesn't grow with the atomic number. Both come from standard tables for neutral, natural atoms. The wavelength is set to λ = 1.5406 Å (copper Kα₁) throughout.

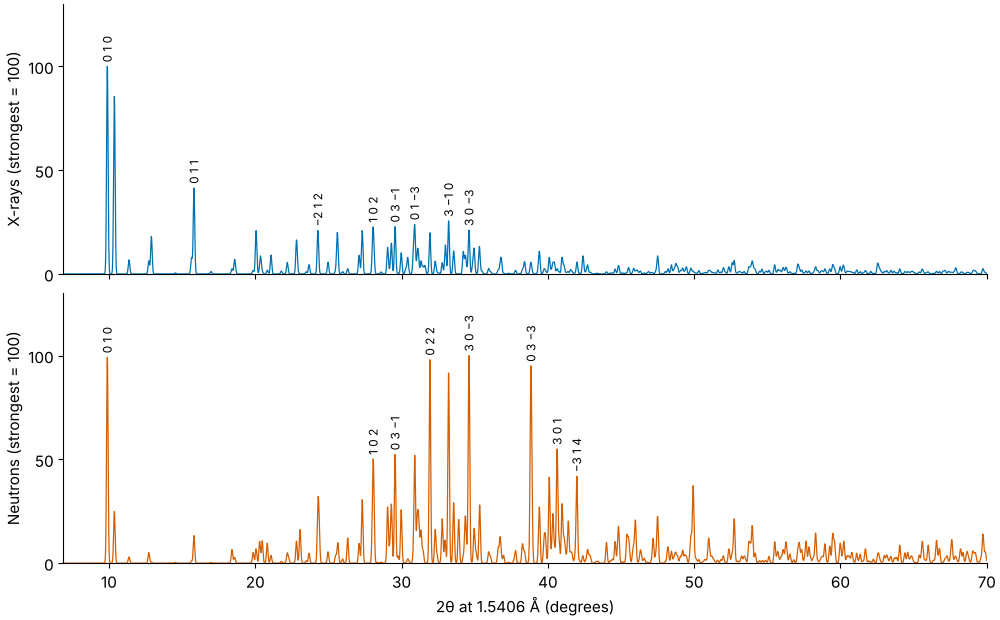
The calculated powder pattern of S8, for X-rays (top) and neutrons (bottom). Lines are given a full width of 0.12°, and some strong peaks are labelled, in the conventional cell of S8, by the reflection that adds the most at their top.

### Polymorph S8

DFT's static cell, in P1, has a = 8.793, b = 9.200 and c = 9.490 Å, with α = 96.2°, β = 115.0° and γ = 101.3°. The thermal strain comes from the learned potential's phonons in twelve strained cells. To first order it is the elastic compliance times Σ E·γ/V, where E is a mode's energy with its zero-point part, γ its Grüneisen tensor and V the volume. At 300 K that gives 1.43%, 1.42% and 1.37% along a, b and c. The cell then has a = 8.918, b = 9.331 and c = 9.620 Å, with α = 96.1°, β = 114.9° and γ = 101.4°, which is 4.4% larger in volume. The fractional coordinates are left as DFT's.

#### Thermal motion

An atom of mass m has U = Σ E·e·e*/(m·ω²), averaged over the mesh's wave vectors and summed over the branches, where E is a mode's energy with its zero-point part and e the atom's part of its eigenvector. These come from the learned potential's harmonic phonons, on a mesh of 8×6×8. A finite mesh misses a little of the longest waves' motion. At 300 K the distinct sites have the following, in Å², with B = 8π²U for the mean.

| Element and Wyckoff letter | x | y | z | Least U | Middle | Greatest | Mean U | B |
| --- | --- | --- | --- | --- | --- | --- | --- | --- |
| H a | 0.7102 | 0.6867 | 0.0239 | 0.0231 | 0.0247 | 0.0337 | 0.0272 | 2.14 |
| H a | 0.4608 | 0.7995 | 0.7711 | 0.0220 | 0.0249 | 0.0397 | 0.0289 | 2.28 |
| H a | 0.7577 | 0.9584 | 0.9749 | 0.0244 | 0.0310 | 0.0354 | 0.0303 | 2.39 |
| H a | 0.0593 | 0.6828 | 0.0284 | 0.0244 | 0.0262 | 0.0354 | 0.0287 | 2.26 |
| H a | 0.8408 | 0.5361 | 0.6607 | 0.0278 | 0.0500 | 0.0621 | 0.0467 | 3.68 |
| H a | 0.1105 | 0.9675 | 0.0345 | 0.0227 | 0.0341 | 0.0351 | 0.0306 | 2.42 |
| H a | 0.3832 | 0.6884 | 0.0218 | 0.0234 | 0.0293 | 0.0314 | 0.0281 | 2.22 |
| H a | 0.0001 | 0.2572 | 0.3446 | 0.0344 | 0.0527 | 0.0678 | 0.0517 | 4.08 |
| H a | 0.4520 | 0.9756 | 0.0286 | 0.0242 | 0.0290 | 0.0485 | 0.0339 | 2.67 |
| H a | 0.9524 | 0.5538 | 0.2430 | 0.0234 | 0.0303 | 0.0516 | 0.0351 | 2.77 |
| H a | 0.7563 | 0.3398 | 0.8585 | 0.0330 | 0.0498 | 0.0632 | 0.0487 | 3.85 |
| H a | 0.0112 | 0.8389 | 0.2430 | 0.0237 | 0.0257 | 0.0363 | 0.0286 | 2.26 |
| H a | 0.2916 | 0.5446 | 0.2429 | 0.0231 | 0.0336 | 0.0441 | 0.0336 | 2.66 |
| H a | 0.6123 | 0.2428 | 0.3624 | 0.0332 | 0.0488 | 0.0789 | 0.0536 | 4.24 |
| H a | 0.3544 | 0.8365 | 0.2478 | 0.0244 | 0.0262 | 0.0361 | 0.0289 | 2.28 |
| H a | 0.6284 | 0.5558 | 0.2491 | 0.0233 | 0.0307 | 0.0498 | 0.0346 | 2.73 |
| H a | 0.3685 | 0.2989 | 0.8697 | 0.0357 | 0.0534 | 0.0915 | 0.0602 | 4.75 |
| H a | 0.6818 | 0.8382 | 0.2441 | 0.0248 | 0.0257 | 0.0329 | 0.0278 | 2.20 |
| H a | 0.5470 | 0.0298 | 0.5767 | 0.0299 | 0.0352 | 0.0670 | 0.0440 | 3.48 |
| H a | 0.1590 | 0.5560 | 0.6382 | 0.0314 | 0.0531 | 0.0558 | 0.0468 | 3.69 |
| H a | 0.2822 | 0.7598 | 0.4771 | 0.0193 | 0.0344 | 0.0788 | 0.0442 | 3.49 |
| H a | 0.7710 | 0.7402 | 0.7951 | 0.0203 | 0.0268 | 0.0317 | 0.0263 | 2.07 |
| H a | 0.8716 | 0.9571 | 0.7103 | 0.0267 | 0.0316 | 0.0413 | 0.0332 | 2.62 |
| H a | 0.6186 | 0.7476 | 0.5086 | 0.0227 | 0.0310 | 0.0554 | 0.0363 | 2.87 |
| H a | 0.1204 | 0.7804 | 0.7834 | 0.0205 | 0.0244 | 0.0438 | 0.0295 | 2.33 |
| H a | 0.1972 | 0.9928 | 0.5851 | 0.0321 | 0.0548 | 0.0745 | 0.0538 | 4.25 |
| H a | 0.9504 | 0.7611 | 0.4904 | 0.0202 | 0.0240 | 0.0469 | 0.0303 | 2.39 |
| Mg a | 0.5716 | 0.8320 | 0.0091 | 0.0100 | 0.0143 | 0.0201 | 0.0148 | 1.17 |
| Mg a | 0.9132 | 0.8230 | 0.0155 | 0.0102 | 0.0125 | 0.0253 | 0.0160 | 1.27 |
| Mg a | 0.2497 | 0.8423 | 0.0183 | 0.0099 | 0.0140 | 0.0217 | 0.0152 | 1.20 |
| Mg a | 0.8246 | 0.6906 | 0.2591 | 0.0104 | 0.0143 | 0.0198 | 0.0148 | 1.17 |
| Mg a | 0.1595 | 0.6808 | 0.2602 | 0.0104 | 0.0141 | 0.0235 | 0.0160 | 1.26 |
| Mg a | 0.4950 | 0.6874 | 0.2693 | 0.0103 | 0.0159 | 0.0216 | 0.0159 | 1.26 |
| Mg a | 0.2079 | 0.7832 | 0.6276 | 0.0111 | 0.0142 | 0.0275 | 0.0176 | 1.39 |
| Mg a | 0.6533 | 0.8949 | 0.7208 | 0.0132 | 0.0146 | 0.0341 | 0.0206 | 1.63 |
| Mg a | 0.8672 | 0.7494 | 0.6453 | 0.0107 | 0.0151 | 0.0224 | 0.0161 | 1.27 |
| K a | 0.8468 | 0.0687 | 0.4781 | 0.0219 | 0.0253 | 0.0526 | 0.0333 | 2.63 |
| Rb a | 0.4971 | 0.5005 | 0.6946 | 0.0188 | 0.0197 | 0.0633 | 0.0339 | 2.68 |
| Rb a | 0.2760 | 0.1273 | 0.3476 | 0.0206 | 0.0294 | 0.0476 | 0.0325 | 2.57 |
| Rb a | 0.6790 | 0.2779 | 0.1050 | 0.0213 | 0.0276 | 0.0458 | 0.0315 | 2.49 |
| Rb a | 0.1005 | 0.4101 | 0.8876 | 0.0242 | 0.0270 | 0.0458 | 0.0323 | 2.55 |
| Au a | 0.7274 | 0.3930 | 0.5050 | 0.0178 | 0.0232 | 0.0289 | 0.0233 | 1.84 |
| Au a | 0.0711 | 0.4099 | 0.4844 | 0.0188 | 0.0260 | 0.0345 | 0.0264 | 2.09 |
| Au a | 0.2885 | 0.1433 | 0.7324 | 0.0221 | 0.0294 | 0.0307 | 0.0274 | 2.16 |
| Au a | 0.6521 | 0.1866 | 0.7179 | 0.0177 | 0.0220 | 0.0278 | 0.0225 | 1.77 |

| T (K) | Mean U of H | Mean U of Mg | Mean U of K | Mean U of Rb | Mean U of Au |
| --- | --- | --- | --- | --- | --- |
| 0 | 0.0213 | 0.0040 | 0.0049 | 0.0034 | 0.0020 |
| 100 | 0.0250 | 0.0067 | 0.0120 | 0.0113 | 0.0085 |
| 200 | 0.0306 | 0.0113 | 0.0225 | 0.0219 | 0.0167 |
| 300 | 0.0371 | 0.0163 | 0.0333 | 0.0326 | 0.0249 |
| 400 | 0.0443 | 0.0215 | 0.0442 | 0.0434 | 0.0332 |
| 600 | 0.0601 | 0.0319 | 0.0660 | 0.0649 | 0.0497 |
| 900 | 0.0852 | 0.0476 | 0.0989 | 0.0974 | 0.0745 |

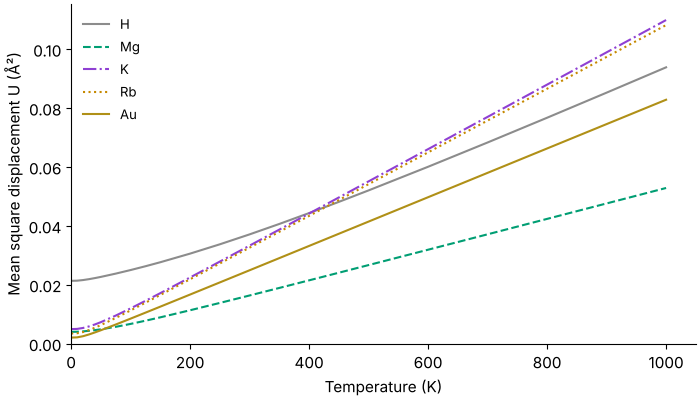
The harmonic mean square displacement along one direction in S8, averaged over directions and over each element's atoms. What remains at 0 K is zero-point motion.

#### The strongest X-ray line, worked through

For 0 1 0, d = 8.9359 Å, so 2θ = 9.89° and sin θ/λ = 0.0560 per Å. Each element's sum is over its atoms in the calculated cell of 45, and holds their phases and thermal factors.

| Element | f (electrons) | Sum, real part | Imaginary part |
| --- | --- | --- | --- |
| H | 0.95 | 1.225 | −9.617 |
| Mg | 11.41 | 1.300 | −7.912 |
| K | 18.04 | 0.903 | 0.416 |
| Rb | 35.75 | −1.315 | 2.215 |
| Au | 77.69 | −0.614 | 2.847 |

Adding f times each sum gives |F| = 217.6 electrons. The line's strength is |F|² times the number of equivalent reflections, 2, times the Lorentz and polarisation factor (1 + cos²2θ)/(sin²θ·cos θ) = 266.2. Neutrons have the same form without the factor 1 + cos²2θ.

#### Lines

From 2θ = 3.1° to 70°, 340 distinct reflections reach 1% of the strongest for X-rays or for neutrons. These are the 150 strongest. Reflections that overlap are listed apart.

| h k l | d (Å) | 2θ (°) | Equivalents | X-ray F (electrons) | X-ray strength (strongest = 100) | Neutron F (fm) | Neutron strength (strongest = 100) |
| --- | --- | --- | --- | --- | --- | --- | --- |
| 0 1 0 | 8.9359 | 9.89 | 2 | 217.6 | 100.0 | 33.4 | 100.0 |
| 0 0 1 | 8.5228 | 10.37 | 2 | 211.2 | 85.6 | 17.6 | 25.2 |
| 1 0 −1 | 7.7686 | 11.38 | 2 | 57.4 | 5.2 | 5.6 | 2.1 |
| 0 1 −1 | 6.9523 | 12.72 | 2 | 70.5 | 6.3 | 9.7 | 5.1 |
| 1 −1 0 | 6.8563 | 12.90 | 2 | 121.1 | 18.1 | 3.2 | 0.5 |
| 1 1 −1 | 5.6589 | 15.65 | 2 | 95.4 | 7.6 | 5.2 | 1.0 |
| 0 1 1 | 5.5997 | 15.81 | 2 | 225.3 | 41.4 | 19.5 | 13.4 |
| 1 −1 1 | 4.8157 | 18.41 | 2 | 64.9 | 2.5 | 15.9 | 6.6 |
| 1 0 1 | 4.7709 | 18.58 | 2 | 100.1 | 5.9 | 10.0 | 2.6 |
| 0 2 0 | 4.4679 | 19.86 | 2 | 57.3 | 1.7 | 15.1 | 5.2 |
| 1 −2 0 | 4.4234 | 20.06 | 2 | 204.1 | 20.8 | 17.7 | 7.0 |
| 2 0 −1 | 4.3710 | 20.30 | 2 | 55.4 | 1.5 | 21.8 | 10.3 |
| 0 2 −1 | 4.3578 | 20.36 | 2 | 127.3 | 7.9 | 4.5 | 0.4 |
| 1 1 −2 | 4.3337 | 20.48 | 2 | 49.4 | 1.2 | 22.6 | 10.8 |
| −2 1 1 | 4.2642 | 20.81 | 2 | 43.5 | 0.9 | 18.4 | 7.0 |
| 0 1 −2 | 4.2112 | 21.08 | 2 | 141.7 | 9.1 | 13.7 | 3.8 |
| −1 2 1 | 4.0034 | 22.19 | 2 | 116.7 | 5.5 | 16.2 | 4.8 |
| 2 0 0 | 3.8943 | 22.82 | 2 | 196.8 | 14.8 | 24.9 | 10.7 |
| 1 −2 1 | 3.8532 | 23.06 | 2 | 8.5 | 0.0 | 31.0 | 16.3 |
| 1 2 −1 | 3.7547 | 23.68 | 2 | 112.2 | 4.5 | 17.3 | 4.8 |
| −2 1 2 | 3.6629 | 24.28 | 2 | 244.2 | 20.0 | 36.9 | 20.8 |
| 2 1 −1 | 3.6580 | 24.31 | 2 | 53.6 | 1.0 | 22.2 | 7.6 |
| 0 2 1 | 3.6499 | 24.37 | 2 | 37.0 | 0.5 | 30.2 | 13.9 |
| 0 1 2 | 3.5625 | 24.97 | 2 | 133.7 | 5.7 | 19.5 | 5.5 |
| 0 2 −2 | 3.4761 | 25.61 | 2 | 240.8 | 17.4 | 13.3 | 2.4 |
| 2 1 −2 | 3.4696 | 25.65 | 2 | 100.1 | 3.0 | 24.0 | 7.9 |
| 1 2 −2 | 3.3835 | 26.32 | 2 | 94.3 | 2.5 | 30.5 | 12.3 |
| 1 −1 2 | 3.2879 | 27.10 | 2 | 183.3 | 9.0 | 27.7 | 9.5 |
| 2 1 0 | 3.2628 | 27.31 | 2 | 282.2 | 20.9 | 50.2 | 30.8 |
| 1 0 2 | 3.1796 | 28.04 | 2 | 259.8 | 16.7 | 54.4 | 34.5 |
| 1 0 −3 | 3.1727 | 28.10 | 2 | 195.2 | 9.4 | 46.7 | 25.3 |
| 1 −3 0 | 3.0716 | 29.05 | 2 | 236.0 | 12.8 | 50.1 | 27.3 |
| 2 0 1 | 3.0561 | 29.20 | 2 | 84.3 | 1.6 | 25.9 | 7.2 |
| −2 2 2 | 3.0452 | 29.30 | 2 | 253.3 | 14.5 | 50.9 | 27.8 |
| 0 3 −1 | 3.0196 | 29.56 | 2 | 320.8 | 22.8 | 70.8 | 52.8 |
| 0 3 0 | 2.9786 | 29.98 | 2 | 217.9 | 10.2 | 50.3 | 25.9 |
| −3 1 1 | 2.9361 | 30.42 | 2 | 193.2 | 7.8 | 13.9 | 1.9 |
| 2 1 −3 | 2.8996 | 30.81 | 2 | 210.0 | 8.9 | 21.0 | 4.3 |
| 0 1 −3 | 2.8913 | 30.90 | 2 | 328.4 | 21.7 | 72.9 | 51.4 |
| 1 2 1 | 2.8784 | 31.05 | 2 | 72.0 | 1.0 | 23.1 | 5.1 |
| −1 1 3 | 2.8756 | 31.08 | 2 | 178.6 | 6.3 | 33.8 | 11.0 |
| 3 0 −1 | 2.8738 | 31.10 | 2 | 29.2 | 0.2 | 21.8 | 4.5 |
| 3 0 −2 | 2.8708 | 31.13 | 2 | 157.4 | 4.9 | 14.6 | 2.0 |
| −2 1 3 | 2.8676 | 31.16 | 2 | 136.7 | 3.7 | 38.3 | 14.0 |
| −1 3 1 | 2.8527 | 31.33 | 2 | 177.1 | 6.1 | 39.9 | 15.0 |
| 0 0 3 | 2.8409 | 31.46 | 2 | 133.4 | 3.4 | 25.5 | 6.1 |
| 0 2 2 | 2.7998 | 31.94 | 2 | 325.3 | 19.9 | 104.2 | 98.9 |
| 1 1 2 | 2.7695 | 32.30 | 2 | 182.7 | 6.1 | 42.5 | 16.1 |
| 0 3 −2 | 2.7300 | 32.78 | 2 | 174.3 | 5.4 | 49.8 | 21.5 |
| 1 3 −1 | 2.7148 | 32.97 | 2 | 117.5 | 2.4 | 33.5 | 9.7 |
| −3 2 1 | 2.7120 | 33.00 | 2 | 261.0 | 11.9 | 11.3 | 1.1 |
| 3 −1 0 | 2.6950 | 33.22 | 2 | 385.2 | 25.6 | 104.5 | 92.4 |
| 0 2 −3 | 2.6689 | 33.55 | 2 | 214.1 | 7.7 | 52.3 | 22.7 |
| 2 1 1 | 2.6663 | 33.58 | 2 | 152.6 | 3.9 | 30.9 | 7.9 |
| 0 3 1 | 2.6418 | 33.90 | 2 | 9.6 | 0.0 | 51.0 | 21.2 |
| 3 1 −2 | 2.6183 | 34.22 | 2 | 256.3 | 10.6 | 19.5 | 3.1 |
| 2 2 0 | 2.6084 | 34.35 | 2 | 206.3 | 6.8 | 50.0 | 19.9 |
| −3 2 2 | 2.6045 | 34.41 | 2 | 137.5 | 3.0 | 22.8 | 4.1 |
| 3 0 0 | 2.5962 | 34.52 | 2 | 108.0 | 1.8 | 29.2 | 6.7 |
| 3 0 −3 | 2.5895 | 34.61 | 2 | 362.9 | 20.8 | 112.6 | 99.5 |
| 3 −2 0 | 2.5646 | 34.96 | 2 | 275.0 | 11.7 | 43.8 | 14.8 |
| 0 1 3 | 2.5546 | 35.10 | 2 | 7.5 | 0.0 | 25.0 | 4.8 |
| 1 −3 2 | 2.5415 | 35.29 | 2 | 171.0 | 4.4 | 4.6 | 0.2 |
| 2 2 −3 | 2.5385 | 35.33 | 2 | 234.1 | 8.3 | 3.6 | 0.1 |
| −3 1 3 | 2.5380 | 35.34 | 2 | 104.4 | 1.6 | 61.1 | 28.2 |
| −2 2 3 | 2.4960 | 35.95 | 2 | 133.9 | 2.6 | 27.1 | 5.4 |
| −2 3 2 | 2.4530 | 36.60 | 2 | 114.7 | 1.8 | 32.1 | 7.3 |
| −1 3 2 | 2.4448 | 36.73 | 2 | 153.5 | 3.3 | 38.1 | 10.2 |
| 3 1 −3 | 2.4394 | 36.82 | 2 | 217.2 | 6.5 | 19.5 | 2.7 |
| 2 0 −4 | 2.3786 | 37.79 | 2 | 115.1 | 1.7 | 30.0 | 6.0 |
| −3 3 1 | 2.3506 | 38.26 | 2 | 109.8 | 1.5 | 35.4 | 8.2 |
| 0 3 −3 | 2.3174 | 38.83 | 2 | 187.8 | 4.3 | 102.4 | 66.7 |
| −3 2 3 | 2.3161 | 38.85 | 2 | 49.7 | 0.3 | 50.1 | 15.9 |
| 3 −1 1 | 2.3132 | 38.90 | 2 | 103.6 | 1.3 | 65.1 | 26.8 |
| 3 −3 0 | 2.2854 | 39.39 | 2 | 166.1 | 3.3 | 40.4 | 10.1 |
| 0 4 −1 | 2.2837 | 39.42 | 2 | 184.6 | 4.0 | 31.7 | 6.2 |
| 2 3 −2 | 2.2834 | 39.43 | 2 | 174.5 | 3.6 | 43.9 | 11.9 |
| 2 3 −1 | 2.2665 | 39.74 | 2 | 137.2 | 2.2 | 41.6 | 10.6 |
| 3 2 −2 | 2.2620 | 39.82 | 2 | 82.1 | 0.8 | 30.7 | 5.7 |
| 3 −2 1 | 2.2608 | 39.84 | 2 | 78.7 | 0.7 | 32.7 | 6.5 |
| −3 3 2 | 2.2471 | 40.09 | 2 | 264.5 | 8.0 | 83.3 | 41.6 |
| 0 4 0 | 2.2340 | 40.34 | 2 | 205.8 | 4.8 | 62.3 | 23.1 |
| 0 3 2 | 2.2284 | 40.45 | 2 | 210.5 | 5.0 | 31.3 | 5.8 |
| 3 0 1 | 2.2185 | 40.63 | 2 | 150.0 | 2.5 | 96.1 | 54.1 |
| 3 0 −4 | 2.2116 | 40.77 | 2 | 84.1 | 0.8 | 40.9 | 9.8 |
| 3 2 −1 | 2.2012 | 40.97 | 2 | 269.2 | 7.9 | 70.0 | 28.3 |
| 0 2 3 | 2.1947 | 41.09 | 2 | 191.3 | 3.9 | 43.6 | 10.9 |
| 2 −3 2 | 2.1904 | 41.18 | 2 | 55.1 | 0.3 | 27.4 | 4.3 |
| 0 1 −4 | 2.1802 | 41.38 | 2 | 92.1 | 0.9 | 37.1 | 7.8 |
| 0 4 −2 | 2.1789 | 41.41 | 2 | 32.7 | 0.1 | 47.4 | 12.8 |
| 3 2 −3 | 2.1717 | 41.55 | 2 | 135.3 | 1.9 | 29.1 | 4.8 |
| −3 1 4 | 2.1508 | 41.97 | 2 | 143.5 | 2.1 | 80.8 | 36.2 |
| 2 3 −3 | 2.1493 | 42.00 | 2 | 192.8 | 3.8 | 35.3 | 6.9 |
| 0 0 4 | 2.1307 | 42.39 | 2 | 203.0 | 4.1 | 22.7 | 2.8 |
| 1 −3 3 | 2.1295 | 42.41 | 2 | 218.5 | 4.8 | 8.9 | 0.4 |
| 1 −4 2 | 2.1150 | 42.72 | 2 | 186.8 | 3.5 | 28.9 | 4.5 |
| 0 4 1 | 2.0561 | 44.00 | 2 | 106.8 | 1.1 | 44.5 | 10.1 |
| −3 3 3 | 2.0302 | 44.60 | 2 | 161.3 | 2.3 | 45.9 | 10.5 |
| 3 1 1 | 2.0223 | 44.78 | 2 | 58.6 | 0.3 | 32.2 | 5.1 |
| 3 2 0 | 2.0208 | 44.81 | 2 | 148.2 | 2.0 | 37.1 | 6.8 |
| −4 2 3 | 2.0191 | 44.85 | 2 | 160.3 | 2.3 | 42.7 | 9.0 |
| −3 4 1 | 1.9959 | 45.41 | 2 | 27.5 | 0.1 | 45.8 | 10.1 |
| 2 −1 3 | 1.9913 | 45.51 | 2 | 160.8 | 2.2 | 43.6 | 9.1 |
| 0 1 4 | 1.9795 | 45.80 | 2 | 77.6 | 0.5 | 29.5 | 4.1 |
| 3 −4 0 | 1.9768 | 45.87 | 2 | 165.9 | 2.3 | 29.7 | 4.2 |
| 0 4 −3 | 1.9723 | 45.98 | 2 | 68.6 | 0.4 | 61.9 | 18.1 |
| 4 1 −1 | 1.9587 | 46.32 | 2 | 127.1 | 1.3 | 33.8 | 5.3 |
| 3 3 −2 | 1.9243 | 47.19 | 2 | 37.7 | 0.1 | 50.7 | 11.6 |
| 2 1 −5 | 1.9129 | 47.49 | 2 | 206.0 | 3.3 | 43.0 | 8.2 |
| 2 0 −5 | 1.9129 | 47.49 | 2 | 215.8 | 3.6 | 51.2 | 11.7 |
| 1 −2 4 | 1.8855 | 48.23 | 2 | 127.9 | 1.2 | 32.1 | 4.5 |
| 1 −4 3 | 1.8776 | 48.44 | 2 | 195.1 | 2.8 | 32.1 | 4.5 |
| 2 4 −1 | 1.8500 | 49.21 | 2 | 195.3 | 2.7 | 37.9 | 6.0 |
| −2 1 5 | 1.8308 | 49.76 | 2 | 149.2 | 1.6 | 31.8 | 4.2 |
| 0 5 −1 | 1.8293 | 49.81 | 2 | 108.3 | 0.8 | 39.4 | 6.4 |
| 0 4 2 | 1.8250 | 49.93 | 2 | 140.4 | 1.4 | 95.2 | 37.2 |
| 0 5 −2 | 1.7899 | 50.98 | 2 | 151.2 | 1.5 | 52.9 | 11.1 |
| 3 1 2 | 1.7343 | 52.74 | 2 | 316.6 | 6.1 | 73.5 | 20.2 |
| 0 0 5 | 1.7046 | 53.73 | 2 | 215.2 | 2.7 | 46.3 | 7.8 |
| 3 −5 0 | 1.7015 | 53.84 | 2 | 204.8 | 2.5 | 46.5 | 7.8 |
| −3 2 5 | 1.6976 | 53.97 | 2 | 310.6 | 5.6 | 70.0 | 17.7 |
| 2 4 −4 | 1.6918 | 54.17 | 2 | 173.4 | 1.7 | 34.2 | 4.2 |
| 3 −2 3 | 1.6541 | 55.51 | 2 | 217.0 | 2.6 | 51.6 | 9.2 |
| −3 5 2 | 1.6343 | 56.24 | 2 | 151.6 | 1.2 | 41.9 | 5.9 |
| 3 4 −3 | 1.6327 | 56.30 | 2 | 184.6 | 1.8 | 36.9 | 4.6 |
| 0 1 5 | 1.6123 | 57.08 | 2 | 282.7 | 4.1 | 39.2 | 5.1 |
| 5 −1 0 | 1.6096 | 57.18 | 2 | 198.1 | 2.0 | 47.3 | 7.4 |
| 3 −3 3 | 1.6052 | 57.35 | 2 | 195.3 | 1.9 | 40.6 | 5.4 |
| 0 4 3 | 1.5982 | 57.63 | 2 | 79.1 | 0.3 | 35.6 | 4.1 |
| 3 4 −1 | 1.5974 | 57.66 | 2 | 115.1 | 0.7 | 38.8 | 4.9 |
| 4 −2 2 | 1.5930 | 57.84 | 2 | 167.4 | 1.4 | 48.5 | 7.6 |
| 3 1 −6 | 1.5815 | 58.30 | 2 | 222.5 | 2.4 | 64.3 | 13.2 |
| 1 −2 5 | 1.5662 | 58.92 | 2 | 178.0 | 1.5 | 46.7 | 6.9 |
| 5 0 0 | 1.5577 | 59.27 | 2 | 209.5 | 2.1 | 49.7 | 7.7 |
| 1 −6 1 | 1.5527 | 59.48 | 2 | 164.4 | 1.3 | 40.5 | 5.1 |
| −5 1 5 | 1.5503 | 59.59 | 2 | 226.2 | 2.4 | 53.1 | 8.7 |
| 0 5 2 | 1.5354 | 60.22 | 2 | 134.4 | 0.8 | 42.0 | 5.4 |
| −5 2 5 | 1.5025 | 61.69 | 2 | 167.5 | 1.2 | 42.7 | 5.4 |
| 0 6 −3 | 1.4526 | 64.05 | 2 | 148.4 | 0.9 | 38.6 | 4.1 |
| 0 2 −6 | 1.4457 | 64.39 | 2 | 148.3 | 0.9 | 42.1 | 4.9 |
| 3 −6 1 | 1.4416 | 64.60 | 2 | 114.6 | 0.5 | 41.0 | 4.6 |
| 3 −1 4 | 1.4146 | 65.99 | 2 | 141.1 | 0.7 | 41.0 | 4.5 |
| 0 3 −6 | 1.4037 | 66.56 | 2 | 180.5 | 1.2 | 63.2 | 10.5 |
| 0 4 4 | 1.3999 | 66.77 | 2 | 179.3 | 1.2 | 49.4 | 6.4 |
| 3 5 −4 | 1.3847 | 67.60 | 2 | 99.0 | 0.3 | 54.8 | 7.8 |
| 3 −6 2 | 1.3737 | 68.21 | 2 | 83.3 | 0.2 | 46.7 | 5.6 |
| 3 0 −7 | 1.3664 | 68.63 | 2 | 113.4 | 0.4 | 40.5 | 4.1 |
| 0 3 5 | 1.3597 | 69.02 | 2 | 12.4 | 0.0 | 41.4 | 4.3 |
| 6 −2 0 | 1.3475 | 69.73 | 2 | 186.2 | 1.1 | 51.3 | 6.5 |
| −6 4 3 | 1.3447 | 69.90 | 2 | 132.3 | 0.6 | 42.7 | 4.5 |

### Limits

As a test, six supercells were drawn from the harmonic phonons' own distribution of displacements, with zero-point motion. This is the rms force that the harmonic constants miss in them, as a share of the whole, at the first of 100, 300 and 600 K where it passes 40%. The test's supercell is smaller than the phonons', and has harmonic constants of its own. A large share need not shift an element's mean frequency much.

| T (K) | All atoms of S8 | H | Mg | K | Rb | Au |
| --- | --- | --- | --- | --- | --- | --- |
| 100 | 38% | 36% | 46% | 38% | 33% | 37% |
| 600 | 48% | 48% | 48% | 47% | 58% | 47% |

Texture, absorption, anomalous scattering and diffuse scattering are left out. In S8 48% of the rms force at 600 K isn't harmonic, so its values at that temperature and above are rough. For Mg in S8 46% of the rms force isn't harmonic at 100 K, so that element's motion is rough from there. No separate long-range electric term is added to the phonons, so the splitting of longitudinal from transverse optical modes is missing at Γ and rough near it. Ordinary hydrogen gives neutrons a large incoherent background, and the deuteride's strengths would differ.

## Local structure and the atoms' vibrations of polymorph S8

The phonons here are calculated in the learned interatomic potential that was used for the structure search.

Total scattering and X-ray absorption fine structure see distances between atoms, blurred by vibration. Neighbours tend to move together, so the blur is less than their separate motions would give. For two atoms joined by the unit vector d, the mean square relative displacement is σ² = d·U₁·d + d·U₂·d − 2⟨(d·u₁)(d·u₂)⟩, where U is an atom's own mean square displacement and the last term is summed over all the phonons with their phases.

### Polymorph S8

The phonons are the learned potential's, from a supercell of 2970 atoms and a mesh of 8×6×8 wave vectors. Distances are those of its static structure, with no thermal expansion.

#### Near contacts

Each row is a set of contacts that symmetry makes equal, in the first shell of its two elements. Two elements are listed if their shortest distance is within 1.25 times the larger of their nearest-neighbour distances. A shell ends at the widest gap in their distances that begins within 1.35 times the shortest. σ² is in Å². The last column is the share of the two atoms' separate motion at 300 K that their moving together removes.

| Pair | Length (Å) | In the primitive cell | σ² at 20 K | σ² at 100 K | σ² at 200 K | σ² at 300 K | σ² at 450 K | σ² at 600 K | Correlation |
| --- | --- | --- | --- | --- | --- | --- | --- | --- | --- |
| Mg–H | 1.797 | 1 | 0.0126 | 0.0127 | 0.0128 | 0.0131 | 0.0139 | 0.0151 | 59% |
| Mg–H | 1.835 | 1 | 0.0134 | 0.0135 | 0.0137 | 0.0142 | 0.0153 | 0.0169 | 63% |
| Mg–H | 1.868 | 1 | 0.0152 | 0.0152 | 0.0154 | 0.0157 | 0.0167 | 0.0182 | 60% |
| Mg–H | 1.871 | 1 | 0.0152 | 0.0153 | 0.0154 | 0.0157 | 0.0167 | 0.0183 | 60% |
| Mg–H | 1.872 | 1 | 0.0154 | 0.0154 | 0.0156 | 0.0159 | 0.0169 | 0.0185 | 61% |
| Mg–H | 1.875 | 1 | 0.0154 | 0.0154 | 0.0156 | 0.0159 | 0.0169 | 0.0185 | 61% |
| Mg–H | 1.887 | 1 | 0.0158 | 0.0159 | 0.0161 | 0.0165 | 0.0177 | 0.0195 | 63% |
| Mg–H | 1.888 | 1 | 0.0157 | 0.0158 | 0.0160 | 0.0164 | 0.0177 | 0.0195 | 61% |
| Mg–H | 1.889 | 1 | 0.0154 | 0.0155 | 0.0158 | 0.0162 | 0.0175 | 0.0193 | 61% |
| Mg–H | 1.889 | 1 | 0.0159 | 0.0160 | 0.0162 | 0.0166 | 0.0178 | 0.0197 | 60% |
| Mg–H | 1.891 | 1 | 0.0158 | 0.0159 | 0.0161 | 0.0165 | 0.0178 | 0.0196 | 62% |
| Mg–H | 1.893 | 1 | 0.0151 | 0.0152 | 0.0155 | 0.0162 | 0.0176 | 0.0196 | 56% |
| Mg–H | 1.897 | 1 | 0.0148 | 0.0149 | 0.0153 | 0.0159 | 0.0172 | 0.0190 | 50% |
| Mg–H | 1.910 | 1 | 0.0163 | 0.0163 | 0.0166 | 0.0171 | 0.0184 | 0.0205 | 58% |
| Mg–H | 1.921 | 1 | 0.0176 | 0.0177 | 0.0180 | 0.0188 | 0.0206 | 0.0233 | 65% |
| Mg–H | 1.922 | 1 | 0.0163 | 0.0164 | 0.0168 | 0.0174 | 0.0190 | 0.0212 | 52% |
| Mg–H | 1.929 | 1 | 0.0173 | 0.0175 | 0.0179 | 0.0187 | 0.0206 | 0.0233 | 56% |
| Mg–H | 1.931 | 1 | 0.0161 | 0.0163 | 0.0168 | 0.0175 | 0.0193 | 0.0217 | 47% |
| Mg–H | 1.933 | 1 | 0.0159 | 0.0161 | 0.0166 | 0.0175 | 0.0194 | 0.0219 | 47% |
| Mg–H | 1.941 | 1 | 0.0175 | 0.0177 | 0.0182 | 0.0191 | 0.0212 | 0.0240 | 55% |
| Mg–H | 1.946 | 1 | 0.0175 | 0.0176 | 0.0181 | 0.0189 | 0.0209 | 0.0236 | 55% |
| Mg–H | 1.955 | 1 | 0.0171 | 0.0173 | 0.0178 | 0.0186 | 0.0206 | 0.0233 | 53% |
| Mg–H | 1.956 | 1 | 0.0155 | 0.0158 | 0.0167 | 0.0179 | 0.0202 | 0.0231 | 51% |
| Mg–H | 1.965 | 1 | 0.0173 | 0.0175 | 0.0182 | 0.0192 | 0.0214 | 0.0243 | 57% |
| Mg–H | 1.965 | 1 | 0.0169 | 0.0171 | 0.0179 | 0.0193 | 0.0221 | 0.0257 | 63% |
| Mg–H | 1.975 | 1 | 0.0182 | 0.0184 | 0.0190 | 0.0200 | 0.0224 | 0.0255 | 56% |
| Mg–H | 1.978 | 1 | 0.0184 | 0.0186 | 0.0192 | 0.0202 | 0.0226 | 0.0259 | 49% |
| Mg–H | 1.980 | 1 | 0.0180 | 0.0181 | 0.0188 | 0.0198 | 0.0222 | 0.0254 | 49% |
| Mg–H | 1.984 | 1 | 0.0179 | 0.0181 | 0.0188 | 0.0199 | 0.0224 | 0.0256 | 51% |
| Mg–H | 1.988 | 1 | 0.0187 | 0.0188 | 0.0194 | 0.0205 | 0.0231 | 0.0265 | 49% |
| Mg–H | 1.988 | 1 | 0.0162 | 0.0165 | 0.0176 | 0.0191 | 0.0218 | 0.0252 | 46% |
| Mg–H | 1.992 | 1 | 0.0180 | 0.0183 | 0.0193 | 0.0207 | 0.0237 | 0.0274 | 47% |
| Mg–H | 1.993 | 1 | 0.0188 | 0.0190 | 0.0197 | 0.0209 | 0.0236 | 0.0272 | 54% |
| Mg–H | 1.995 | 1 | 0.0189 | 0.0192 | 0.0200 | 0.0213 | 0.0243 | 0.0280 | 55% |
| Mg–H | 1.999 | 1 | 0.0191 | 0.0193 | 0.0200 | 0.0212 | 0.0239 | 0.0276 | 52% |
| Mg–H | 2.001 | 1 | 0.0191 | 0.0193 | 0.0201 | 0.0214 | 0.0244 | 0.0282 | 49% |
| Mg–H | 2.005 | 1 | 0.0188 | 0.0190 | 0.0198 | 0.0211 | 0.0239 | 0.0275 | 51% |
| Mg–H | 2.009 | 1 | 0.0193 | 0.0196 | 0.0206 | 0.0221 | 0.0254 | 0.0295 | 46% |
| Mg–H | 2.009 | 1 | 0.0189 | 0.0192 | 0.0201 | 0.0216 | 0.0248 | 0.0287 | 45% |
| Mg–H | 2.009 | 1 | 0.0185 | 0.0190 | 0.0203 | 0.0222 | 0.0259 | 0.0304 | 45% |
| Mg–H | 2.014 | 1 | 0.0191 | 0.0197 | 0.0210 | 0.0229 | 0.0268 | 0.0315 | 41% |
| Mg–H | 2.016 | 1 | 0.0187 | 0.0190 | 0.0199 | 0.0213 | 0.0244 | 0.0283 | 45% |
| Mg–H | 2.017 | 1 | 0.0180 | 0.0184 | 0.0196 | 0.0214 | 0.0248 | 0.0289 | 40% |
| Mg–H | 2.021 | 1 | 0.0183 | 0.0187 | 0.0198 | 0.0214 | 0.0247 | 0.0287 | 43% |
| Mg–H | 2.032 | 1 | 0.0196 | 0.0203 | 0.0220 | 0.0247 | 0.0299 | 0.0358 | 63% |
| Mg–H | 2.033 | 1 | 0.0192 | 0.0196 | 0.0209 | 0.0227 | 0.0265 | 0.0310 | 39% |
| Mg–H | 2.041 | 1 | 0.0207 | 0.0209 | 0.0219 | 0.0236 | 0.0274 | 0.0321 | 50% |
| Mg–H | 2.048 | 1 | 0.0213 | 0.0215 | 0.0226 | 0.0244 | 0.0284 | 0.0334 | 46% |
| Mg–H | 2.071 | 1 | 0.0219 | 0.0223 | 0.0237 | 0.0259 | 0.0305 | 0.0362 | 47% |
| Mg–H | 2.074 | 1 | 0.0201 | 0.0213 | 0.0241 | 0.0278 | 0.0345 | 0.0421 | 58% |
| Mg–H | 2.116 | 1 | 0.0245 | 0.0250 | 0.0269 | 0.0299 | 0.0362 | 0.0436 | 41% |
| Mg–H | 2.127 | 1 | 0.0271 | 0.0293 | 0.0343 | 0.0407 | 0.0521 | 0.0648 | 34% |
| Mg–H | 2.135 | 1 | 0.0247 | 0.0254 | 0.0279 | 0.0316 | 0.0388 | 0.0471 | 30% |
| Mg–H | 2.181 | 1 | 0.0256 | 0.0287 | 0.0357 | 0.0438 | 0.0575 | 0.0722 | 25% |
| K–H | 2.474 | 1 | 0.0205 | 0.0210 | 0.0224 | 0.0246 | 0.0290 | 0.0344 | 55% |
| K–H | 2.559 | 1 | 0.0194 | 0.0208 | 0.0239 | 0.0275 | 0.0338 | 0.0409 | 49% |
| K–H | 2.714 | 1 | 0.0303 | 0.0323 | 0.0372 | 0.0442 | 0.0571 | 0.0714 | 53% |
| K–H | 2.787 | 1 | 0.0330 | 0.0363 | 0.0439 | 0.0539 | 0.0715 | 0.0906 | 55% |
| Rb–H | 2.650 | 1 | 0.0193 | 0.0203 | 0.0225 | 0.0252 | 0.0303 | 0.0362 | 49% |
| Rb–H | 2.764 | 1 | 0.0248 | 0.0261 | 0.0290 | 0.0331 | 0.0410 | 0.0501 | 41% |
| Rb–H | 2.787 | 1 | 0.0265 | 0.0283 | 0.0324 | 0.0382 | 0.0487 | 0.0605 | 56% |
| Rb–H | 2.794 | 1 | 0.0260 | 0.0278 | 0.0318 | 0.0374 | 0.0476 | 0.0590 | 49% |
| Rb–H | 2.811 | 1 | 0.0270 | 0.0286 | 0.0324 | 0.0380 | 0.0483 | 0.0599 | 49% |
| Rb–H | 2.816 | 1 | 0.0262 | 0.0285 | 0.0334 | 0.0401 | 0.0518 | 0.0647 | 50% |
| Rb–H | 2.838 | 1 | 0.0214 | 0.0253 | 0.0319 | 0.0393 | 0.0514 | 0.0643 | 42% |
| Rb–H | 2.841 | 1 | 0.0200 | 0.0231 | 0.0286 | 0.0346 | 0.0446 | 0.0553 | 40% |
| Rb–H | 2.848 | 1 | 0.0277 | 0.0302 | 0.0353 | 0.0422 | 0.0546 | 0.0682 | 50% |
| Rb–H | 2.854 | 1 | 0.0277 | 0.0302 | 0.0356 | 0.0428 | 0.0557 | 0.0697 | 48% |
| Rb–H | 2.861 | 1 | 0.0202 | 0.0241 | 0.0308 | 0.0382 | 0.0501 | 0.0627 | 33% |
| Rb–H | 2.876 | 1 | 0.0270 | 0.0305 | 0.0373 | 0.0458 | 0.0604 | 0.0762 | 45% |
| Rb–H | 2.877 | 1 | 0.0207 | 0.0250 | 0.0320 | 0.0396 | 0.0519 | 0.0651 | 36% |
| Rb–H | 2.886 | 1 | 0.0202 | 0.0241 | 0.0306 | 0.0376 | 0.0491 | 0.0613 | 35% |
| Rb–H | 2.897 | 1 | 0.0222 | 0.0287 | 0.0384 | 0.0488 | 0.0655 | 0.0831 | 29% |
| Rb–H | 2.900 | 1 | 0.0265 | 0.0284 | 0.0326 | 0.0380 | 0.0482 | 0.0596 | 34% |
| Rb–H | 2.901 | 1 | 0.0301 | 0.0334 | 0.0398 | 0.0482 | 0.0631 | 0.0794 | 49% |
| Rb–H | 2.907 | 1 | 0.0202 | 0.0244 | 0.0316 | 0.0394 | 0.0518 | 0.0650 | 31% |
| Rb–H | 2.930 | 1 | 0.0339 | 0.0386 | 0.0482 | 0.0605 | 0.0815 | 0.1040 | 55% |
| Rb–H | 2.933 | 1 | 0.0277 | 0.0323 | 0.0405 | 0.0504 | 0.0671 | 0.0851 | 39% |
| Rb–H | 2.947 | 1 | 0.0274 | 0.0328 | 0.0425 | 0.0537 | 0.0723 | 0.0919 | 40% |
| Rb–H | 2.947 | 1 | 0.0318 | 0.0337 | 0.0388 | 0.0463 | 0.0602 | 0.0755 | 37% |
| Rb–H | 2.958 | 1 | 0.0306 | 0.0348 | 0.0436 | 0.0545 | 0.0729 | 0.0926 | 44% |
| Rb–H | 2.976 | 1 | 0.0223 | 0.0292 | 0.0405 | 0.0524 | 0.0713 | 0.0910 | 27% |
| Rb–H | 2.981 | 1 | 0.0308 | 0.0353 | 0.0437 | 0.0541 | 0.0720 | 0.0913 | 23% |
| Rb–H | 2.994 | 1 | 0.0225 | 0.0284 | 0.0379 | 0.0481 | 0.0645 | 0.0817 | 26% |
| Rb–H | 3.015 | 1 | 0.0288 | 0.0354 | 0.0467 | 0.0595 | 0.0807 | 0.1031 | 38% |
| Rb–H | 3.116 | 1 | 0.0374 | 0.0421 | 0.0527 | 0.0665 | 0.0902 | 0.1154 | 22% |
| H–Au | 1.624 | 1 | 0.0085 | 0.0085 | 0.0086 | 0.0086 | 0.0086 | 0.0088 | 86% |
| H–Au | 1.626 | 1 | 0.0085 | 0.0085 | 0.0085 | 0.0085 | 0.0085 | 0.0087 | 86% |
| H–Au | 1.626 | 1 | 0.0086 | 0.0086 | 0.0086 | 0.0086 | 0.0087 | 0.0088 | 87% |
| H–Au | 1.630 | 1 | 0.0087 | 0.0087 | 0.0087 | 0.0087 | 0.0088 | 0.0090 | 86% |
| H–Au | 1.641 | 1 | 0.0087 | 0.0087 | 0.0087 | 0.0088 | 0.0089 | 0.0091 | 86% |
| H–Au | 1.646 | 1 | 0.0088 | 0.0088 | 0.0088 | 0.0089 | 0.0090 | 0.0092 | 85% |
| H–Au | 1.650 | 1 | 0.0090 | 0.0090 | 0.0090 | 0.0090 | 0.0091 | 0.0093 | 85% |
| H–Au | 1.652 | 1 | 0.0090 | 0.0090 | 0.0090 | 0.0091 | 0.0092 | 0.0094 | 85% |

Where a shell is narrow, a measurement sees its thermal σ² and the static variance of its lengths added together. By kind, and split at any gap of over 0.2 Å, these are:

| Pair | Contacts in the primitive cell | Mean length (Å) | Static variance (Å²) | Thermal σ² at 20 K (Å²) | At 300 K | Range of lengths (Å) | Range of σ² at 300 K |
| --- | --- | --- | --- | --- | --- | --- | --- |
| Mg–H | 54 | 1.971 | 0.0060 | 0.0180 | 0.0207 | 1.797 to 2.181 | 0.0131 to 0.0438 |
| K–H | 4 | 2.633 | 0.0153 | 0.0258 | 0.0376 | 2.474 to 2.787 | 0.0246 to 0.0539 |
| Rb–H | 28 | 2.889 | 0.0080 | 0.0260 | 0.0447 | 2.650 to 3.116 | 0.0252 to 0.0665 |
| H–Au | 8 | 1.637 | 0.0001 | 0.0087 | 0.0088 | 1.624 to 1.652 | 0.0085 to 0.0091 |

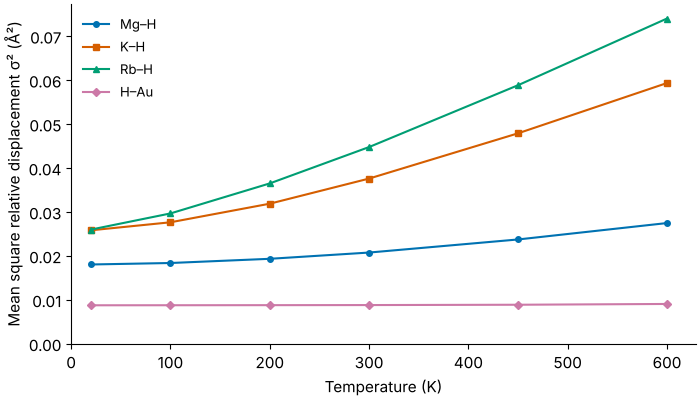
The mean σ² of each kind of near contact in S8. A stiff bond has a small value that rises slowly.

#### Pair distribution

Every pair within 13.5 Å adds a Gaussian of variance σ² at its distance. With ρᵢⱼ(r) the pairs of two elements per Å and per atom, each counted from both of its atoms, ρ the atoms per Å³ and w an element's weight, G(r) = Σ wᵢ·wⱼ·ρᵢⱼ(r)/(⟨w⟩²·r) − 4πr·ρ. Here ρ = 1/14.907. For X-rays w is taken as the atomic number. At 300 K, in 1/Å²:

| r (Å) | X-rays |
| --- | --- |
| 1.20 | −1.01 |
| 1.30 | −1.10 |
| 1.40 | −1.16 |
| 1.50 | −1.12 |
| 1.60 | −0.97 |
| 1.70 | −1.08 |
| 1.80 | −1.31 |
| 1.90 | −1.40 |
| 2.00 | −1.50 |
| 2.10 | −1.65 |
| 2.20 | −1.79 |
| 2.30 | −1.90 |
| 2.40 | −1.98 |
| 2.50 | −2.00 |
| 2.60 | −1.89 |
| 2.70 | −1.67 |
| 2.80 | −1.36 |
| 2.90 | −0.52 |
| 3.00 | 0.90 |
| 3.10 | 2.17 |
| 3.20 | 2.80 |
| 3.30 | 3.24 |
| 3.40 | 4.05 |
| 3.50 | 4.92 |
| 3.60 | 5.11 |
| 3.70 | 4.18 |
| 3.80 | 2.53 |
| 3.90 | 0.91 |
| 4.00 | −0.32 |
| 4.10 | −1.15 |
| 4.20 | −1.64 |
| 4.30 | −1.86 |
| 4.40 | −1.91 |
| 4.50 | −1.92 |
| 4.60 | −1.99 |
| 4.70 | −2.14 |
| 4.80 | −2.29 |
| 4.90 | −2.34 |
| 5.00 | −2.23 |
| 5.10 | −1.86 |
| 5.20 | −1.20 |
| 5.30 | −0.36 |
| 5.40 | 0.46 |
| 5.50 | 0.96 |
| 5.60 | 0.85 |
| 5.70 | 0.23 |
| 5.80 | −0.47 |
| 5.90 | −0.85 |
| 6.00 | −0.77 |
| 6.10 | −0.35 |
| 6.20 | 0.18 |
| 6.30 | 0.67 |
| 6.40 | 0.98 |
| 6.50 | 1.02 |
| 6.60 | 0.73 |
| 6.70 | 0.28 |
| 6.80 | −0.04 |
| 6.90 | −0.09 |
| 7.00 | 0.04 |
| 7.10 | 0.06 |
| 7.20 | −0.21 |
| 7.30 | −0.75 |
| 7.40 | −1.29 |
| 7.50 | −1.60 |
| 7.60 | −1.67 |
| 7.70 | −1.62 |
| 7.80 | −1.51 |
| 7.90 | −1.27 |
| 8.00 | −0.85 |

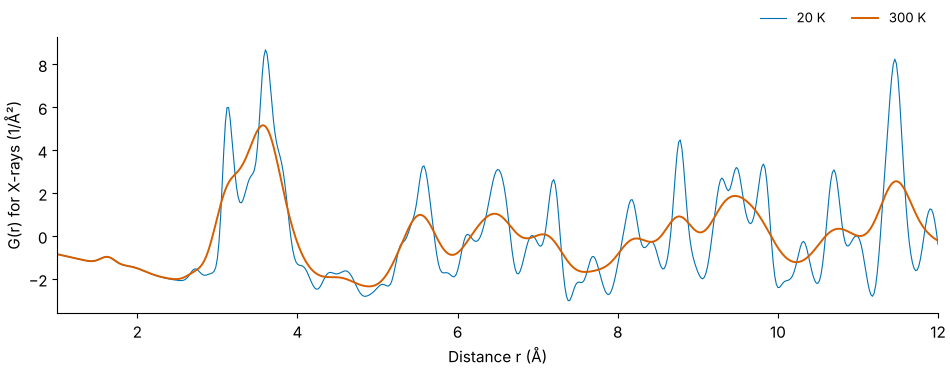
The reduced pair distribution function of S8 at 20 and 300 K, weighted for X-rays. The peaks' widths come from harmonic vibration alone, with no instrument's blur.

#### Kinetic energies and isotopes

An atom's kinetic energy K is half of its share of every mode's energy, and its mean force constant is its mass times its mean square angular frequency. K exceeds the classical 3kT/2 by an amount that, when hot, goes as the force constant over the mass, so among one element's sites the stiffest draws the heavy isotopes most. Modes too soft to count elsewhere are given their classical energy here. For a nominal isotope one unit heavier than the element's mean mass m, whether or not it has one, ln β = (K/kT − 3/2)/(m + 1), to first order in the mass. For the first site below at 300 K that is (95.810/25.852 − 1.5)/(1.01 + 1) = 1098.65×10⁻³. Between two phases at equilibrium the difference of their 1000 ln β is the vibrational part of the fractionation, per thousand. In the heaviest elements the nucleus's size matters more.

| Element | Atoms | Nearest neighbour (Å) | K at 20 K (meV) | K at 300 K | K at 600 K | Force constant (N/m) | 1000 ln β at 300 K | At 600 K |
| --- | --- | --- | --- | --- | --- | --- | --- | --- |
| H | 1 | 1.946 | 93.743 | 95.810 | 112.935 | 63 | 1098.65 | 340.77 |
| H | 1 | 2.009 | 87.320 | 90.154 | 109.181 | 56 | 989.69 | 304.61 |
| H | 1 | 1.975 | 86.157 | 88.963 | 108.177 | 54 | 966.75 | 294.94 |
| H | 1 | 1.965 | 92.531 | 94.711 | 112.165 | 61 | 1077.49 | 333.35 |
| H | 1 | 1.646 | 103.861 | 108.298 | 126.227 | 98 | 1339.21 | 468.79 |
| H | 1 | 1.871 | 91.698 | 94.436 | 112.423 | 62 | 1072.18 | 335.83 |
| H | 1 | 1.955 | 88.868 | 91.389 | 109.855 | 57 | 1013.49 | 311.10 |
| H | 1 | 1.630 | 100.888 | 105.337 | 124.098 | 94 | 1282.18 | 448.29 |
| H | 1 | 1.875 | 86.836 | 90.608 | 109.970 | 58 | 998.44 | 312.20 |
| H | 1 | 1.872 | 87.891 | 91.730 | 110.902 | 60 | 1020.06 | 321.18 |
| H | 1 | 1.626 | 103.526 | 107.765 | 126.121 | 99 | 1328.95 | 467.78 |
| H | 1 | 1.922 | 91.442 | 93.896 | 111.754 | 61 | 1061.78 | 329.39 |
| H | 1 | 1.889 | 87.403 | 90.825 | 109.979 | 58 | 1002.62 | 312.30 |
| H | 1 | 1.624 | 102.495 | 106.929 | 125.473 | 97 | 1312.85 | 461.53 |
| H | 1 | 1.980 | 89.514 | 91.945 | 110.199 | 57 | 1024.19 | 314.41 |
| H | 1 | 1.868 | 87.438 | 91.351 | 110.670 | 59 | 1012.76 | 318.95 |
| H | 1 | 1.626 | 101.925 | 106.599 | 125.249 | 97 | 1306.49 | 459.38 |
| H | 1 | 2.005 | 91.142 | 93.391 | 111.184 | 59 | 1052.05 | 323.90 |
| H | 1 | 1.650 | 106.199 | 110.102 | 126.958 | 98 | 1373.97 | 475.83 |
| H | 1 | 1.652 | 101.097 | 105.360 | 123.717 | 92 | 1282.63 | 444.62 |
| H | 1 | 1.797 | 89.834 | 94.697 | 114.612 | 70 | 1077.21 | 356.92 |
| H | 1 | 1.893 | 102.978 | 104.677 | 119.787 | 76 | 1269.47 | 406.77 |
| H | 1 | 1.921 | 89.541 | 92.312 | 110.669 | 58 | 1031.26 | 318.94 |
| H | 1 | 2.009 | 78.654 | 82.925 | 104.457 | 47 | 850.44 | 259.11 |
| H | 1 | 1.931 | 90.352 | 93.278 | 111.722 | 61 | 1049.88 | 329.08 |
| H | 1 | 1.641 | 101.651 | 106.595 | 125.234 | 96 | 1306.41 | 459.23 |
| H | 1 | 1.897 | 91.946 | 94.919 | 113.081 | 64 | 1081.49 | 342.18 |
| Mg | 1 | 1.875 | 22.759 | 44.438 | 80.634 | 123 | 8.65 | 2.35 |
| Mg | 1 | 1.887 | 23.691 | 44.932 | 80.916 | 135 | 9.41 | 2.57 |
| Mg | 1 | 1.871 | 22.711 | 44.412 | 80.622 | 123 | 8.61 | 2.34 |
| Mg | 1 | 1.868 | 23.015 | 44.597 | 80.740 | 128 | 8.90 | 2.43 |
| Mg | 1 | 1.835 | 22.533 | 44.474 | 80.684 | 126 | 8.71 | 2.39 |
| Mg | 1 | 1.888 | 21.481 | 43.941 | 80.361 | 112 | 7.89 | 2.14 |
| Mg | 1 | 1.797 | 19.993 | 43.267 | 80.016 | 100 | 6.86 | 1.88 |
| Mg | 1 | 1.929 | 20.665 | 43.574 | 80.132 | 103 | 7.33 | 1.97 |
| Mg | 1 | 1.897 | 22.033 | 44.161 | 80.477 | 117 | 8.23 | 2.23 |
| K | 1 | 2.474 | 10.204 | 39.894 | 78.130 | 36 | 1.08 | 0.28 |
| Rb | 1 | 2.650 | 7.493 | 39.357 | 77.850 | 40 | 0.26 | 0.07 |
| Rb | 1 | 2.764 | 6.529 | 39.207 | 77.774 | 30 | 0.19 | 0.05 |
| Rb | 1 | 2.787 | 6.892 | 39.265 | 77.803 | 34 | 0.22 | 0.06 |
| Rb | 1 | 2.816 | 6.405 | 39.181 | 77.760 | 28 | 0.18 | 0.05 |
| Au | 1 | 1.624 | 5.981 | 39.569 | 78.057 | 184 | 0.15 | 0.05 |
| Au | 1 | 1.630 | 5.721 | 39.533 | 78.035 | 175 | 0.15 | 0.05 |
| Au | 1 | 1.626 | 5.565 | 39.534 | 78.041 | 179 | 0.15 | 0.05 |
| Au | 1 | 1.626 | 6.213 | 39.626 | 78.089 | 195 | 0.17 | 0.05 |

### Limits

As a test, six supercells were drawn from the harmonic phonons' own distribution of displacements, with zero-point motion. This is the rms force that the harmonic constants miss in them, as a share of the whole, at the first of 100, 300 and 600 K where it passes 40%. The test's supercell is smaller than the phonons', and has harmonic constants of its own. A large share need not shift an element's mean frequency much.

| T (K) | All atoms of S8 | H | Mg | K | Rb | Au |
| --- | --- | --- | --- | --- | --- | --- |
| 100 | 38% | 36% | 46% | 38% | 33% | 37% |
| 600 | 48% | 48% | 48% | 47% | 58% | 47% |

The motion is harmonic, so the peaks are symmetric. These values have no error bar of their own. In S8 48% of the rms force at 600 K isn't harmonic, so its values at that temperature and above are rough. For Mg in S8 46% of the rms force isn't harmonic at 100 K, so that element's motion is rough from there. No separate long-range electric term is added to the phonons, so the splitting of longitudinal from transverse optical modes is missing at Γ and rough near it. The Rb–H shell has no clear end, as the next distance after 3.116 Å is 3.366 Å. No G(r) is given for neutrons, since the mean scattering length that divides it is near zero or isn't tabulated. Hydrogen's ln β is rough, since it is first order in a mass that doubles.

## Optical properties of KRb4Mg9Au4H27 in polymorph S8

It is one ordered structure, in space group P1.

#### Set-up

The cell has 45 atoms, and these vectors in Å, which fix the axes x, y and z and all fractional coordinates: a₁ = (8.7927, 0.0013, -0.0074); a₂ = (-1.8068, 9.0210, 0.0302); a₃ = (-4.0049, -1.8820, 8.3953). The ground state is that of r²SCAN+rVV10 in VASP, at 600 eV on a 2×2×2 mesh, with 166 valence electrons.

```
       N       E                     dE             d eps       ncg     rms          rms(c)
DAV:   1     0.208187733939E+04    0.20819E+04   -0.79133E+04  2224   0.143E+03
DAV:   2     0.654322555221E+02   -0.20164E+04   -0.18493E+04  2752   0.527E+02
DAV:   3    -0.420720815991E+03   -0.48615E+03   -0.46355E+03  3624   0.331E+02
DAV:   4    -0.479469431033E+03   -0.58749E+02   -0.57960E+02  3560   0.157E+02
DAV:   5    -0.484977860780E+03   -0.55084E+01   -0.54962E+01  3544   0.408E+01
DAV:   6    -0.486175138075E+03   -0.11973E+01   -0.11966E+01  3760   0.131E+01    0.216E+02
DAV:   7    -0.419468622237E+03    0.66707E+02   -0.18726E+01  3200   0.359E+01    0.103E+02
DAV:   8    -0.416016274054E+03    0.34523E+01   -0.48584E+00  3968   0.117E+01    0.231E+01
DAV:   9    -0.415108318776E+03    0.90796E+00   -0.80323E-01  3880   0.555E+00    0.205E+01
DAV:  10    -0.409649176807E+03    0.54591E+01   -0.10570E+01  3784   0.282E+01    0.156E+01
DAV:  11    -0.409353803061E+03    0.29537E+00   -0.37831E+00  3440   0.806E+00    0.151E+01
DAV:  12    -0.408882380710E+03    0.47142E+00   -0.99429E-01  3632   0.117E+01    0.621E+00
DAV:  13    -0.408507010366E+03    0.37537E+00   -0.85735E-01  3208   0.440E+00    0.155E+00
DAV:  14    -0.408540078514E+03   -0.33068E-01   -0.21123E-01  3600   0.190E+00    0.190E+00
DAV:  15    -0.408542758439E+03   -0.26799E-02   -0.93738E-03  3784   0.758E-01    0.153E+00
DAV:  16    -0.408547864780E+03   -0.51063E-02   -0.23601E-02  3704   0.119E+00    0.188E+00
DAV:  17    -0.408544347438E+03    0.35173E-02   -0.28416E-02  3768   0.172E+00    0.135E+00
DAV:  18    -0.408543184896E+03    0.11625E-02   -0.16945E-02  3704   0.855E-01    0.768E-01
DAV:  19    -0.408542889631E+03    0.29527E-03   -0.17192E-03  3704   0.287E-01    0.585E-01
DAV:  20    -0.408542846607E+03    0.43024E-04   -0.50148E-04  3704   0.260E-01    0.406E-01
DAV:  21    -0.408543109906E+03   -0.26330E-03   -0.83604E-04  3200   0.247E-01    0.199E-01
DAV:  22    -0.408543457564E+03   -0.34766E-03   -0.67410E-04  3616   0.152E-01    0.125E-01
DAV:  23    -0.408543450571E+03    0.69928E-05   -0.53089E-05  2656   0.536E-02
   1 F= -.40854345E+03 E0= -.40854345E+03  d E =-.381709E-13
```

Its density was then held while many empty bands were found on other meshes. ε₂ is the sum of the squared dipoles of all the vertical transitions at each energy, integrated by tetrahedra, and ε₁ follows from it by the Kramers–Kronig relation. This treats electrons and holes as independent, so it has no excitons, no local fields and no transitions that need a phonon. These are the optical run's main settings.

```
ENCUT = 600
NBANDS = 276
ISMEAR = -5
SIGMA = 0.03
METAGGA = R2SCAN
LUSE_VDW = True
BPARAM = 11.95
CPARAM = 0.0093
ICHARG = 11
LOPTICS = True
OMEGAMAX = 120
NEDOS = 12001
CSHIFT = 1e-06
```

#### Convergence

On the 3×2×3 mesh VASP's real part begins with the static tensor:

```
  frequency dependent      REAL DIELECTRIC FUNCTION (independent particle, no local field effects) density-density
     E(ev)        X           Y           Z          XY          YZ          ZX
    0.000000    3.900370    3.741577    3.662973    0.061991   -0.170211   -0.060797
```

On the 4×3×4 mesh VASP's real part begins with the static tensor:

```
  frequency dependent      REAL DIELECTRIC FUNCTION (independent particle, no local field effects) density-density
     E(ev)        X           Y           Z          XY          YZ          ZX
    0.000000    3.900540    3.743530    3.661846    0.060653   -0.170135   -0.060647
```

| Mesh | Distinct points | Bands | Complete to (eV) | Least direct gap (eV) | ε₁(0) along x | Along y | Along z | Mean |
| --- | --- | --- | --- | --- | --- | --- | --- | --- |
| 3×2×3 | 10 | 288 | 24.64 | 2.897 | 3.900 | 3.742 | 3.663 | 3.768 |
| 4×3×4 | 26 | 288 | 24.57 | 2.858 | 3.901 | 3.744 | 3.662 | 3.769 |

A run is complete up to its top band's lowest level, measured from the valence top. VASP rounds the number of bands up to suit its processors, so two meshes can have unlike numbers. The finer mesh is the one used from here on. As a check, the static limit was also summed directly from the dipoles at the mesh's points, as ε = 1 + (8π e²/V) Σ w r²/ΔE, where r² is the squared dipole as a mean over x, y and z, with e² = 14.400 eV Å, V = 666.13 Å³ and w each point's weight with its spins. That gives 3.771, against 3.769 from VASP. Up to 22 eV, where both runs are complete, this sum is 3.702 on the coarser mesh and 3.702 on the finer. The table shows how this sum and the oscillator strengths build up with the transitions' energy.

| Up to (eV) | ε₁(0) so far | Electrons' worth of strength |
| --- | --- | --- |
| 3 | 1.020 | 0.08 |
| 4 | 1.317 | 2.01 |
| 5 | 1.739 | 5.99 |
| 6 | 2.132 | 11.87 |
| 7 | 2.606 | 21.50 |
| 8 | 2.909 | 29.69 |
| 9 | 3.095 | 36.11 |
| 10 | 3.224 | 41.73 |
| 12 | 3.379 | 50.64 |
| 14 | 3.467 | 57.73 |
| 16 | 3.532 | 64.74 |
| 18 | 3.589 | 72.79 |
| 20 | 3.650 | 83.50 |
| 22 | 3.702 | 94.32 |
| 24 | 3.733 | 102.39 |
| 26 | 3.752 | 108.08 |
| 28 | 3.762 | 111.38 |
| 30 | 3.765 | 112.77 |
| all | 3.771 | 118.80 |

A complete set of bands would give about the cell's 166 electrons, so 47 are missing, all in transitions above 24.57 eV. One electron's strength at the energy ΔE adds (4π e² ħ²/mV)/ΔE² = 2.07 eV²/ΔE² to the static permittivity. So the permittivity here is too low, by at most 47 × 2.07/24.57² = 0.16, and by less as far as those transitions lie higher.

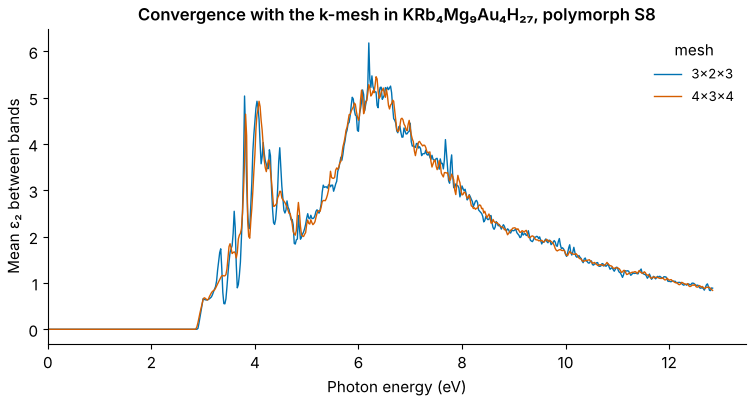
The mean ε₂ of transitions between bands on each k-mesh, as calculated, with no shift and no further smoothing.

#### The gap

The band edges were sought on the finer mesh and in a further run at the held density, at Γ and at the band edges' own points. These are VASP's levels in eV round the gap, where the edges and the least direct gap lie.

```
 k-point     2 :       0.0000    0.0000    0.0000
  band No.  band energies     occupation
     82      -0.4736      2.00000
     83       0.0824      2.00000
     84       2.9872      0.00000
     85       3.1881      0.00000
 k-point     1 :       0.0000    0.3333    0.0000
  band No.  band energies     occupation
     82      -0.5234      2.00000
     83       0.0542      2.00000
     84       2.9123      0.00000
     85       3.1633      0.00000
```

So r²SCAN+rVV10 has the valence top at Γ and the conduction bottom at (0, 0.333, 0), and its gap is 2.9123 − 0.0824 = 2.830 eV. The least direct gap is 2.858 eV, at (0, 0.333, 0).

A semilocal functional tends to make gaps too narrow, so the levels were calculated again in the hybrid HSE06. A gap needs fewer k-points than a spectrum does. It was run at 500 eV on a 2×2×2 mesh, with the band edges' own points added at no weight where the mesh lacks them. r²SCAN was run first with the same settings and no rVV10, to give the starting orbitals and a gap to compare with.

```
 k-point     1 :       0.0000    0.0000    0.0000
  band No.  band energies     occupation
     82      -0.4591      2.00000
     83       0.0979      2.00000
     84       3.0438      0.00000
     85       3.2496      0.00000
 k-point     9 :       0.0000    0.3333    0.0000
  band No.  band energies     occupation
     82      -0.5095      2.00000
     83       0.0697      2.00000
     84       2.9692      0.00000
     85       3.2248      0.00000
```

Its gap is 2.9692 − 0.0979 = 2.871 eV, and its least direct gap among these few points 2.900 eV. The hybrid then took these settings and cycles.

```
ENCUT = 500
NBANDS = 104
GGA = PE
LHFCALC = True
HFSCREEN = 0.20787
PRECFOCK = Fast
```

```
       N       E                     dE             d eps       ncg     rms          rms(c)
DAV:   1    -0.148809106656E+03   -0.14881E+03   -0.31570E+00  2736   0.168E+01    0.900E+00
DAV:   2    -0.148854868328E+03   -0.45762E-01   -0.30672E-01  3200   0.234E+00    0.111E+01
DAV:   3    -0.148852705755E+03    0.21626E-02   -0.22973E-02  3192   0.999E-01    0.781E+00
DAV:   4    -0.148849640062E+03    0.30657E-02   -0.10743E-02  3064   0.591E-01    0.589E+00
DAV:   5    -0.148848530155E+03    0.11099E-02   -0.25783E-03  2128   0.338E-01    0.432E+00
DAV:   6    -0.148848072546E+03    0.45761E-03   -0.19983E-03  1688   0.256E-01    0.323E+00
DAV:   7    -0.148847866898E+03    0.20565E-03   -0.60009E-04  1264   0.232E-01
   1 F= -.14884787E+03 E0= -.14884787E+03  d E =-.123115E-34
```

These are its levels at every point that was run.

```
 k-point     1 :       0.0000    0.0000    0.0000
  band No.  band energies     occupation
     82      -0.8907      2.00000
     83      -0.2167      2.00000
     84       3.1341      0.00000
     85       3.3512      0.00000
 k-point     2 :       0.5000    0.0000    0.0000
  band No.  band energies     occupation
     82      -0.6849      2.00000
     83      -0.4050      2.00000
     84       3.6720      0.00000
     85       3.8013      0.00000
 k-point     3 :       0.0000    0.5000    0.0000
  band No.  band energies     occupation
     82      -0.9872      2.00000
     83      -0.2617      2.00000
     84       3.0803      0.00000
     85       3.2312      0.00000
 k-point     4 :       0.5000    0.5000    0.0000
  band No.  band energies     occupation
     82      -0.7696      2.00000
     83      -0.4802      2.00000
     84       3.3964      0.00000
     85       3.6399      0.00000
 k-point     5 :       0.0000    0.0000    0.5000
  band No.  band energies     occupation
     82      -1.0532      2.00000
     83      -0.3108      2.00000
     84       3.1894      0.00000
     85       3.3146      0.00000
 k-point     6 :       0.5000    0.0000    0.5000
  band No.  band energies     occupation
     82      -0.7147      2.00000
     83      -0.4525      2.00000
     84       3.5635      0.00000
     85       3.6792      0.00000
 k-point     7 :       0.0000    0.5000    0.5000
  band No.  band energies     occupation
     82      -0.9369      2.00000
     83      -0.3756      2.00000
     84       3.1051      0.00000
     85       3.5568      0.00000
 k-point     8 :       0.5000    0.5000    0.5000
  band No.  band energies     occupation
     82      -0.6672      2.00000
     83      -0.5649      2.00000
     84       3.6204      0.00000
     85       3.7540      0.00000
 k-point     9 :       0.0000    0.3333    0.0000
  band No.  band energies     occupation
     82      -0.9435      2.00000
     83      -0.2500      2.00000
     84       3.0516      0.00000
     85       3.3297      0.00000
```

The valence top lies at Γ and the conduction bottom at (0, 0.333, 0), so the gap is 3.0516 − (-0.2167) = 3.268 eV. Among these points the least direct gap is 3.302 eV, at (0, 0.333, 0). At the same settings the hybrid thus changes the gap by +0.397 eV. Those settings, with no rVV10, a lower cutoff and fewer points, take the gap from r²SCAN+rVV10's 2.830 to 2.871 eV, which no error bar here covers. Against the gap of the spectrum's own bands, HSE06's lies 3.2683 − 2.8299 = 0.4384 eV higher. Moving all their empty levels up by that puts their least direct gap at 2.858 + 0.438 = 3.30 eV.

For an error bar both were run again on a 2×1×1 mesh. First r²SCAN, then HSE06:

```
 k-point     1 :       0.0000    0.0000    0.0000
  band No.  band energies     occupation
     82      -0.4608      2.00000
     83       0.0942      2.00000
     84       3.0444      0.00000
     85       3.2501      0.00000
 k-point     3 :       0.0000    0.3333    0.0000
  band No.  band energies     occupation
     82      -0.5108      2.00000
     83       0.0654      2.00000
     84       2.9697      0.00000
     85       3.2250      0.00000
```

```
 k-point     1 :       0.0000    0.0000    0.0000
  band No.  band energies     occupation
     82      -0.8999      2.00000
     83      -0.2328      2.00000
     84       3.1425      0.00000
     85       3.3562      0.00000
 k-point     3 :       0.0000    0.3333    0.0000
  band No.  band energies     occupation
     82      -0.9456      2.00000
     83      -0.2582      2.00000
     84       3.0508      0.00000
     85       3.3292      0.00000
```

Here the gaps are 2.9697 − 0.0942 = 2.876 eV and 3.0508 − (-0.2328) = 3.284 eV, so the hybrid's change is +0.408 eV. HSE06's gaps on the two meshes differ by |3.2683 − 3.2836| = 0.0153 eV.

Heavy atoms' orbitals make up part of the band edges, so r²SCAN was also run with spinors and spin–orbit coupling, self-consistently on a 2×2×2 mesh with the band edges' own points added. These are the edges without the coupling, and then with it, where each level holds one electron.

```
 k-point     1 :       0.0000    0.0000    0.0000
  band No.  band energies     occupation
     82      -0.7600      2.00000
     83      -0.2024      2.00000
     84       2.7430      0.00000
     85       2.9490      0.00000
 k-point     9 :       0.0000    0.3333    0.0000
  band No.  band energies     occupation
     82      -0.8104      2.00000
     83      -0.2308      2.00000
     84       2.6685      0.00000
     85       2.9240      0.00000
```

```
 k-point     1 :       0.0000    0.0000    0.0000
  band No.  band energies     occupation
    163      -0.7398      1.00000
    164      -0.7398      1.00000
    165      -0.1635      1.00000
    166      -0.1635      1.00000
    167       2.7271      0.00000
    168       2.7271      0.00000
    169       2.9389      0.00000
    170       2.9389      0.00000
 k-point     9 :       0.0000    0.3333    0.0000
  band No.  band energies     occupation
    163      -0.8050      1.00000
    164      -0.7763      1.00000
    165      -0.1937      1.00000
    166      -0.1885      1.00000
    167       2.6529      0.00000
    168       2.6604      0.00000
    169       2.9077      0.00000
    170       2.9190      0.00000
```

The gap goes from 2.6685 − (-0.2024) = 2.871 eV to 2.6529 − (-0.1635) = 2.816 eV, a change of -0.054 eV. Added to HSE06's gap, that gives 3.21 eV. The spectrum below leaves the coupling out.

#### Which transitions are allowed

A transition's oscillator strength along an axis is f = ΔE |r|² / (ħ²/2m), with r the dipole between its two states, read from VASP's file WAVEDER. It is added up over degenerate levels, for one spin. ħ²/2m is 3.810 eV Å². Here and below, physical constants are CODATA's. V1 is the highest filled band and C1 the lowest empty one. Here a transition counts as allowed if f reaches 0.05 along some axis, as forbidden if it stays under 0.001, and as weak in between. These are the lowest at the points of the further run, among those from at most the 11 highest filled bands to at most the 7 lowest empty ones, with r²SCAN+rVV10's own energies.

At (0, 0.333, 0):

| ΔE (eV) | From | To | r² along x, y, z (Å²) | f along x | f along y | f along z | Kind |
| --- | --- | --- | --- | --- | --- | --- | --- |
| 2.858 | V1 (Au d 48%, H s 23% and Au s 21%) | C1 (Au p 45% and Rb s 15%) | 0.8139, 0.0570, 0.0547 | 0.6106 | 0.0428 | 0.0410 | allowed |
| 3.109 | V1 (Au d 48%, H s 23% and Au s 21%) | C2 (Au p 44% and Rb s 18%) | 0.3398, 0.0637, 0.0222 | 0.2773 | 0.0520 | 0.0181 | allowed |
| 3.436 | V2 (H s 65% and Au d 16%) | C1 (Au p 45% and Rb s 15%) | 0.1622, 0.0382, 0.0546 | 0.1463 | 0.0344 | 0.0492 | allowed |
| 3.557 | V1 (Au d 48%, H s 23% and Au s 21%) | C3 (Au p 25%, Rb d 16% and Au d 15%) | 0.4091, 0.0015, 0.0008 | 0.3819 | 0.0014 | 0.0008 | allowed |
| 3.655 | V3 (H s 67% and Au d 16%) | C1 (Au p 45% and Rb s 15%) | 0.0141, 0.1489, 0.1426 | 0.0135 | 0.1429 | 0.1369 | allowed |
| 3.687 | V2 (H s 65% and Au d 16%) | C2 (Au p 44% and Rb s 18%) | 0.0439, 0.1876, 0.0133 | 0.0425 | 0.1815 | 0.0129 | allowed |
| 3.689 | V4 (H s 66% and Au d 16%) | C1 (Au p 45% and Rb s 15%) | 0.0150, 0.2403, 0.0628 | 0.0145 | 0.2326 | 0.0608 | allowed |
| 3.794 | V5 (H s 44% and Au d 33%) | C1 (Au p 45% and Rb s 15%) | 0.0053, 0.1962, 0.1149 | 0.0053 | 0.1953 | 0.1144 | allowed |
| 3.906 | V3 (H s 67% and Au d 16%) | C2 (Au p 44% and Rb s 18%) | 0.1466, 0.0420, 0.0122 | 0.1503 | 0.0430 | 0.0125 | allowed |
| 3.935 | V6 (H s 46% and Au d 35%) | C1 (Au p 45% and Rb s 15%) | 0.1906, 0.3403, 0.2855 | 0.1968 | 0.3515 | 0.2949 | allowed |
| 3.940 | V4 (H s 66% and Au d 16%) | C2 (Au p 44% and Rb s 18%) | 0.0276, 0.0025, 0.0495 | 0.0285 | 0.0026 | 0.0512 | allowed |
| 4.001 | V7 (H s 51% and Au d 30%) | C1 (Au p 45% and Rb s 15%) | 0.0560, 0.0868, 0.0750 | 0.0589 | 0.0912 | 0.0788 | allowed |

At Γ:

| ΔE (eV) | From | To | r² along x, y, z (Å²) | f along x | f along y | f along z | Kind |
| --- | --- | --- | --- | --- | --- | --- | --- |
| 2.905 | V1 (Au d 48%, H s 23% and Au s 21%) | C1 (Au p 45% and Rb s 18%) | 1.5099, 0.0609, 0.0241 | 1.1512 | 0.0464 | 0.0184 | allowed |
| 3.106 | V1 (Au d 48%, H s 23% and Au s 21%) | C2 (Au p 41%, Rb s 14% and K s 12%) | 0.0505, 0.0056, 0.0017 | 0.0412 | 0.0046 | 0.0014 | weak |
| 3.461 | V2 (H s 63% and Au d 17%) | C1 (Au p 45% and Rb s 18%) | 0.0702, 0.1282, 0.0434 | 0.0638 | 0.1165 | 0.0394 | allowed |
| 3.467 | V1 (Au d 48%, H s 23% and Au s 21%) | C3 (Au d 22%, Rb s 13%, Au p 11% and Rb d 10%) | 0.0133, 0.0436, 0.0321 | 0.0121 | 0.0396 | 0.0292 | weak |
| 3.662 | V2 (H s 63% and Au d 17%) | C2 (Au p 41%, Rb s 14% and K s 12%) | 0.0276, 0.0058, 0.0326 | 0.0266 | 0.0056 | 0.0313 | weak |
| 3.741 | V3 (H s 80%) | C1 (Au p 45% and Rb s 18%) | 0.0007, 0.0067, 0.0111 | 0.0007 | 0.0066 | 0.0109 | weak |
| 3.793 | V4 (H s 65% and Au d 17%) | C1 (Au p 45% and Rb s 18%) | 0.0445, 0.0796, 0.0480 | 0.0443 | 0.0793 | 0.0478 | allowed |
| 3.942 | V3 (H s 80%) | C2 (Au p 41%, Rb s 14% and K s 12%) | 0.0069, 0.0012, 0.0195 | 0.0072 | 0.0012 | 0.0201 | weak |
| 3.944 | V1 (Au d 48%, H s 23% and Au s 21%) | C4 (Au p 37% and Rb d 15%) | 0.1316, 0.1423, 0.1407 | 0.1362 | 0.1473 | 0.1457 | allowed |
| 3.952 | V5 (Au d 52%, H s 27% and Au s 11%) | C1 (Au p 45% and Rb s 18%) | 0.0510, 0.0599, 0.0889 | 0.0529 | 0.0621 | 0.0922 | allowed |
| 3.994 | V4 (H s 65% and Au d 17%) | C2 (Au p 41%, Rb s 14% and K s 12%) | 0.2373, 0.0074, 0.0059 | 0.2487 | 0.0077 | 0.0062 | allowed |
| 4.011 | V6 (H s 60% and Au d 22%) | C1 (Au p 45% and Rb s 18%) | 0.2559, 0.0334, 0.0343 | 0.2693 | 0.0351 | 0.0361 | allowed |

The lowest transition, at (0, 0.333, 0), goes from Au d 48%, H s 23% and Au s 21% to Au p 45% and Rb s 15%. It is allowed, with f = 0.611 along x.

#### The spectrum

These are rows of VASP's imaginary part, every 0.1 eV and then every 0.5, on the 4×3×4 mesh, from just under the gap, before any shift.

```
  frequency dependent IMAGINARY DIELECTRIC FUNCTION (independent particle, no local field effects) density-density
     E(ev)      X         Y         Z        XY        YZ        ZX
    2.600000    0.000000    0.000000    0.000000    0.000000    0.000000    0.000000
    2.700000    0.000000    0.000000    0.000000    0.000000    0.000000    0.000000
    2.800000    0.000000    0.000000    0.000000    0.000000    0.000000    0.000000
    2.900000    0.352689    0.040929    0.027825    0.103975   -0.032387   -0.084780
    3.000000    1.597986    0.220574    0.131732    0.473407   -0.161192   -0.373887
    3.100000    1.441341    0.306553    0.172914    0.507918   -0.217376   -0.386987
    3.200000    1.544961    0.620110    0.344113    0.655139   -0.441880   -0.463775
    3.300000    1.669669    0.908598    0.501060    0.681122   -0.648262   -0.483782
    3.400000    1.696249    1.119885    0.638979    0.685348   -0.812850   -0.506132
    3.500000    2.666011    1.783047    0.940065    0.599982   -1.111139   -0.718544
    3.600000    2.920158    1.246607    0.862279    0.711298   -0.937492   -0.684448
    3.700000    2.858701    2.016046    1.224734    0.127544   -1.360180   -0.239457
    3.800000    5.788872    2.973489    2.218597   -0.114806   -2.242427   -0.136865
    3.900000    2.214662    2.082576    1.498863    0.240358   -1.587355   -0.170519
    4.000000    4.429198    3.953773    2.869227    0.654648   -3.059144   -0.735690
    4.100000    5.950559    4.969080    3.540346    0.175581   -3.808394   -0.252469
    4.200000    5.233680    2.954319    2.183703    0.492398   -2.166574   -0.367736
    4.300000    4.553871    3.184145    2.414992   -0.041438   -2.271658    0.042128
    4.400000    3.945681    2.460069    1.641299   -0.064351   -1.380274   -0.007468
    4.500000    4.307746    2.829897    1.920834    0.060432   -1.499830   -0.052275
    4.600000    3.438085    2.632638    1.999821   -0.173880   -1.236093   -0.022549
    4.700000    2.831160    2.547726    1.834356   -0.211411   -0.946270    0.099531
    4.800000    2.361843    2.214515    1.793295   -0.235432   -0.587680    0.257832
    4.900000    2.043171    2.208398    1.825604   -0.119500   -0.495171    0.175257
    5.000000    2.264149    2.614634    1.937301   -0.191492   -0.545786    0.135167
    5.100000    2.365533    2.468626    2.064750   -0.456144   -0.433574    0.193510
    5.200000    2.419753    2.761626    2.334255   -0.399096   -0.421055    0.267989
    5.300000    2.686592    2.945364    2.661555   -0.461883   -0.123247    0.250397
    5.400000    2.804717    2.906084    2.984046   -0.448343    0.009083   -0.039764
    5.500000    2.979833    3.388428    3.414765   -0.278652    0.117072    0.121464
    5.600000    3.059123    3.211767    4.018065   -0.189970    0.064582    0.140301
    5.700000    3.544841    3.698313    4.573197   -0.226063    0.401116    0.172096
    5.800000    3.691741    4.539559    5.240604    0.059785    1.194375    0.106226
    5.900000    3.824129    4.630295    5.908500   -0.004041    1.634633    0.138723
    6.000000    3.404582    4.194140    5.907341    0.106035    1.282167    0.250315
    6.100000    3.609170    4.482326    5.732432    0.076942    1.243430    0.269583
    6.200000    4.345515    5.044406    6.469364    0.076844    1.431241    0.073048
    6.300000    4.086745    4.890993    6.268886   -0.225354    1.386698    0.016416
    6.400000    4.510950    4.403836    6.063270   -0.238913    1.117221    0.103655
    6.500000    4.413062    4.681168    6.066189   -0.368802    1.300747    0.083372
    6.600000    4.105222    4.503383    5.607953   -0.182038    1.434595    0.141169
    6.700000    4.389859    4.596354    5.207652   -0.252652    1.362535   -0.039800
    6.800000    4.198645    4.250505    4.705413   -0.085202    0.983150    0.014566
    6.900000    4.216896    4.224740    4.757301    0.082148    1.021663    0.072992
    7.000000    4.411084    3.858358    4.716512   -0.030215    0.867370   -0.016549
    7.100000    3.649318    3.450305    4.098800   -0.013744    0.827369   -0.064781
    7.200000    3.821968    3.899704    4.367694    0.037730    0.849224    0.100848
    7.300000    3.689947    4.089219    4.037365    0.020252    0.957921    0.218117
    7.400000    3.284616    3.758809    3.754405   -0.106489    0.940719    0.143381
    7.500000    3.102073    3.861842    3.583410    0.114475    0.835487   -0.029319
    7.600000    2.872523    3.702096    3.500862    0.108830    0.696576   -0.001885
    7.700000    2.865995    3.755832    3.430673   -0.083326    0.839540   -0.017662
    7.800000    2.888680    3.906834    3.321809   -0.107852    0.714101   -0.027089
    7.900000    2.780129    3.442434    3.164342    0.198113    0.689196   -0.039573
    8.000000    2.448406    3.289032    2.970090    0.050980    0.688817   -0.132392
    8.100000    2.359549    3.301406    2.831213    0.102180    0.679925   -0.053110
    8.200000    2.277515    3.078559    2.671362    0.097344    0.673601   -0.069319
    8.300000    2.136692    3.078947    2.646540    0.093538    0.592144   -0.047268
    8.400000    2.121360    3.181647    2.644101    0.076019    0.628888   -0.003184
    8.500000    1.910751    2.997818    2.391477    0.089545    0.525402    0.017957
    8.600000    2.007411    2.797707    2.331124    0.127470    0.534202    0.120265
    8.700000    1.948285    2.579035    2.268765    0.039744    0.451237   -0.012948
    8.800000    1.849878    2.506243    2.242927    0.009899    0.417350    0.009084
    8.900000    1.780030    2.310735    2.113721    0.040356    0.351237   -0.000921
    9.000000    2.109041    2.367456    2.109931    0.037814    0.329304   -0.030023
    9.100000    1.973011    2.339018    2.069526    0.073585    0.229616   -0.048925
    9.200000    1.985147    2.298341    1.979888    0.047660    0.279841    0.032559
    9.300000    1.887097    2.137112    1.910478    0.048567    0.301916    0.041328
    9.400000    1.998141    2.040979    1.905176    0.021477    0.219157   -0.048868
    9.500000    1.895349    2.045333    1.820700    0.015804    0.195293    0.059345
    9.600000    1.812191    2.022786    1.879205    0.029878    0.158404    0.062169
    9.700000    1.827076    2.080859    1.854022    0.035314    0.095945    0.021472
    9.800000    1.701899    1.838753    1.701393    0.098953    0.060831   -0.013258
    9.900000    1.646975    1.785975    1.732545    0.047819    0.052824    0.033304
   10.000000    1.542331    1.715973    1.645902    0.016638    0.082719   -0.003837
   10.100000    1.573846    1.723504    1.642654   -0.059177   -0.008617    0.040347
   10.200000    1.493284    1.703197    1.699677   -0.039465   -0.000765    0.054576
   10.300000    1.403081    1.562657    1.591935   -0.015040    0.060188    0.069958
   10.400000    1.327913    1.521011    1.599672   -0.020410    0.087189    0.030649
   10.500000    1.358525    1.474058    1.542227   -0.006372    0.085791    0.046817
   10.600000    1.356004    1.384770    1.474579    0.007476    0.106038    0.045405
   10.700000    1.338629    1.345047    1.500897   -0.029018    0.054700    0.016359
   10.800000    1.430565    1.383391    1.566570   -0.035058    0.044019    0.014352
   10.900000    1.308488    1.293693    1.448593   -0.021733    0.018384    0.047798
   11.000000    1.324831    1.282784    1.393017   -0.011660    0.074539    0.001524
   11.100000    1.202931    1.175222    1.328017   -0.014649    0.065036    0.036135
   11.200000    1.144418    1.142604    1.278275   -0.006832    0.024944    0.040008
   11.300000    1.220268    1.130245    1.329102   -0.002184    0.010943    0.016087
   11.400000    1.196992    1.158549    1.325454   -0.021872   -0.014934    0.014642
   11.500000    1.158543    1.149174    1.316625   -0.023196    0.022933    0.037896
   11.600000    1.154216    1.122671    1.256249   -0.063287    0.018209    0.046254
   11.700000    1.121526    1.055557    1.243277   -0.022316    0.035248    0.013022
   11.800000    1.139367    1.033511    1.154358   -0.008277   -0.008569    0.008374
   11.900000    1.045376    1.037443    1.149587   -0.013373    0.017564    0.053442
   12.000000    1.029302    1.013089    1.121576    0.025127   -0.015715    0.004131
   12.100000    1.032630    0.966664    1.048864   -0.019233   -0.042206    0.025559
   12.200000    0.966025    0.933821    0.984565   -0.024640    0.012174   -0.003247
   12.300000    0.972739    0.949656    1.016910   -0.016203    0.029300   -0.017661
   12.400000    0.945070    0.889453    0.940294   -0.014561    0.012436   -0.006232
   12.500000    0.971821    0.956955    1.023784    0.006565   -0.061545   -0.008388
   12.600000    0.965477    0.879588    0.960666    0.024251   -0.035350   -0.009542
   12.700000    0.885976    0.807974    0.959600   -0.014895   -0.012566   -0.007395
   12.800000    0.882158    0.880412    0.872673   -0.029822   -0.037244    0.010544
   13.000000    0.844449    0.840384    0.817727   -0.033271   -0.024956    0.000981
   13.500000    0.862397    0.829763    0.896172   -0.009560    0.033253    0.006466
   14.000000    0.919684    0.873387    0.859195    0.003687    0.017794    0.014454
   14.500000    0.862924    0.747900    0.759321   -0.018166   -0.041693   -0.019238
   15.000000    0.716324    0.695971    0.668706    0.015552   -0.055959   -0.023103
   15.500000    0.699098    0.747796    0.734889   -0.000240   -0.070659   -0.028824
   16.000000    0.704891    0.722413    0.743581    0.005101   -0.010849   -0.041456
   16.500000    0.775717    0.753565    0.717216    0.008153    0.018595   -0.007127
   17.000000    0.728937    0.902833    0.770635    0.006041    0.057537    0.004462
   17.500000    0.786023    0.804595    0.707112   -0.008615    0.002317   -0.018183
   18.000000    0.952566    0.939263    0.853895   -0.021360   -0.046914   -0.005411
   18.500000    0.954625    0.966914    0.862042   -0.004212   -0.098368   -0.034242
   19.000000    0.907643    0.784791    0.772724    0.010961   -0.050410    0.003337
   19.500000    1.017118    0.902145    0.949535   -0.027639   -0.070532   -0.008514
   20.000000    1.043994    0.849154    1.031775   -0.000890   -0.097264    0.053433
   20.500000    0.943820    0.839068    0.960691    0.011282   -0.047125   -0.003517
   21.000000    0.858891    0.823743    0.904053   -0.029542   -0.012419   -0.030736
   21.500000    0.727350    0.706702    0.752558   -0.038883    0.014878   -0.001354
   22.000000    0.712559    0.681136    0.663677    0.001673   -0.000690   -0.017902
   22.500000    0.690094    0.672140    0.671630   -0.008563   -0.026434    0.001720
   23.000000    0.600397    0.565388    0.535743    0.007913    0.028354    0.023728
   23.500000    0.476513    0.502542    0.467783   -0.001873    0.001175    0.015417
   24.000000    0.441217    0.466383    0.449959   -0.006058   -0.014679    0.013677
   24.500000    0.413815    0.443178    0.406171    0.001328   -0.030394    0.002922
```

Every transition under 30 eV was moved up by the 0.438 eV that brings the gap to HSE06's, with its dipole kept, and ε₁ was found again. That takes the mean static permittivity from 3.77 to 3.59, with principal values from 3.39 to 3.77.

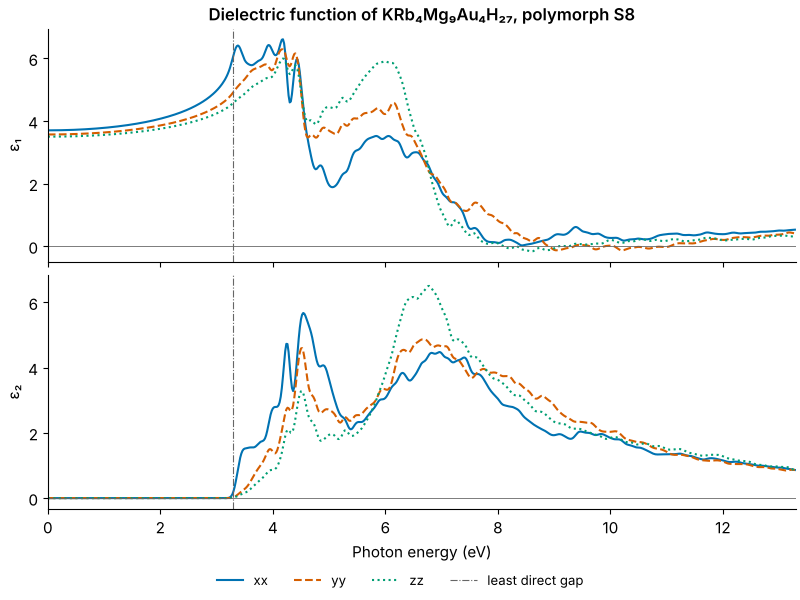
The real (top) and imaginary (bottom) diagonal parts of the dielectric tensor from independent transitions in r²SCAN+rVV10, moved up by 0.44 eV to HSE06's gap, smoothed by 0.05 eV.

The table gives the tensor that results, in the axes above, each value as a mean over 0.02 eV. The complex index is n + ik = √ε, the absorption coefficient is α = 4πk/λ, and the reflectance face on is |(√ε − 1)/(√ε + 1)|². In the table n, k and α are those of the mean of the tensor's diagonal, and R is the mean over its three principal polarisations.

| Energy (eV) | ε₁ xx | ε₁ yy | ε₁ zz | ε₁ xy | ε₁ xz | ε₁ yz | ε₂ xx | ε₂ yy | ε₂ zz | ε₂ xy | ε₂ xz | ε₂ yz | n | k | α (1/µm) | R (%) |
| --- | --- | --- | --- | --- | --- | --- | --- | --- | --- | --- | --- | --- | --- | --- | --- | --- |
| 0.0 | 3.70 | 3.57 | 3.50 | 0.05 | -0.05 | -0.14 | 0.00 | 0.00 | 0.00 | 0.00 | 0.00 | 0.00 | 1.895 | 0.000 | 0.00 | 9.5 |
| 0.5 | 3.72 | 3.58 | 3.51 | 0.05 | -0.05 | -0.15 | 0.00 | 0.00 | 0.00 | 0.00 | 0.00 | 0.00 | 1.899 | 0.000 | 0.00 | 9.6 |
| 1.0 | 3.78 | 3.63 | 3.56 | 0.06 | -0.06 | -0.16 | 0.00 | 0.00 | 0.00 | 0.00 | 0.00 | 0.00 | 1.912 | 0.000 | 0.00 | 9.8 |
| 1.5 | 3.89 | 3.72 | 3.63 | 0.07 | -0.07 | -0.18 | 0.00 | 0.00 | 0.00 | 0.00 | 0.00 | 0.00 | 1.936 | 0.000 | 0.00 | 10.2 |
| 2.0 | 4.07 | 3.86 | 3.75 | 0.08 | -0.08 | -0.23 | 0.00 | 0.00 | 0.00 | 0.00 | 0.00 | 0.00 | 1.973 | 0.000 | 0.00 | 10.7 |
| 2.3 | 4.23 | 3.98 | 3.85 | 0.10 | -0.09 | -0.27 | 0.00 | 0.00 | 0.00 | 0.00 | 0.00 | 0.00 | 2.005 | 0.000 | 0.00 | 11.2 |
| 2.4 | 4.30 | 4.02 | 3.89 | 0.11 | -0.10 | -0.28 | 0.00 | 0.00 | 0.00 | 0.00 | 0.00 | 0.00 | 2.018 | 0.000 | 0.00 | 11.4 |
| 2.5 | 4.37 | 4.08 | 3.94 | 0.11 | -0.11 | -0.30 | 0.00 | 0.00 | 0.00 | 0.00 | 0.00 | 0.00 | 2.032 | 0.000 | 0.00 | 11.6 |
| 2.6 | 4.46 | 4.13 | 3.98 | 0.12 | -0.12 | -0.32 | 0.00 | 0.00 | 0.00 | 0.00 | 0.00 | 0.00 | 2.047 | 0.000 | 0.00 | 11.8 |
| 2.7 | 4.56 | 4.20 | 4.04 | 0.14 | -0.13 | -0.35 | 0.00 | 0.00 | 0.00 | 0.00 | 0.00 | 0.00 | 2.065 | 0.000 | 0.00 | 12.0 |
| 2.8 | 4.67 | 4.27 | 4.10 | 0.15 | -0.14 | -0.38 | 0.00 | 0.00 | 0.00 | 0.00 | 0.00 | 0.00 | 2.085 | 0.000 | 0.00 | 12.3 |
| 2.9 | 4.80 | 4.36 | 4.16 | 0.17 | -0.16 | -0.42 | 0.00 | 0.00 | 0.00 | 0.00 | 0.00 | 0.00 | 2.107 | 0.000 | 0.00 | 12.6 |
| 3.0 | 4.97 | 4.45 | 4.24 | 0.20 | -0.18 | -0.46 | 0.00 | 0.00 | 0.00 | 0.00 | 0.00 | 0.00 | 2.134 | 0.000 | 0.00 | 13.0 |
| 3.1 | 5.18 | 4.57 | 4.33 | 0.24 | -0.22 | -0.52 | 0.00 | 0.00 | 0.00 | 0.00 | 0.00 | 0.00 | 2.166 | 0.000 | 0.00 | 13.5 |
| 3.2 | 5.48 | 4.71 | 4.43 | 0.31 | -0.27 | -0.59 | 0.00 | 0.00 | 0.00 | 0.00 | 0.00 | 0.00 | 2.208 | 0.000 | 0.00 | 14.1 |
| 3.3 | 6.10 | 4.92 | 4.58 | 0.47 | -0.40 | -0.71 | 0.03 | 0.00 | 0.00 | 0.01 | -0.01 | 0.00 | 2.280 | 0.002 | 0.08 | 15.0 |
| 3.4 | 6.55 | 5.16 | 4.75 | 0.59 | -0.49 | -0.84 | 1.16 | 0.14 | 0.09 | 0.34 | -0.27 | -0.11 | 2.344 | 0.099 | 3.42 | 16.0 |
| 3.5 | 5.81 | 5.31 | 4.86 | 0.37 | -0.31 | -0.91 | 1.52 | 0.27 | 0.15 | 0.50 | -0.39 | -0.19 | 2.312 | 0.140 | 4.97 | 15.8 |
| 3.6 | 5.77 | 5.58 | 5.05 | 0.28 | -0.25 | -1.07 | 1.62 | 0.49 | 0.26 | 0.65 | -0.47 | -0.34 | 2.345 | 0.169 | 6.15 | 16.4 |
| 3.7 | 5.90 | 5.68 | 5.17 | 0.13 | -0.18 | -1.10 | 1.55 | 0.82 | 0.45 | 0.65 | -0.46 | -0.58 | 2.371 | 0.198 | 7.42 | 16.8 |
| 3.8 | 5.90 | 5.74 | 5.27 | -0.03 | -0.11 | -1.10 | 1.83 | 1.05 | 0.59 | 0.71 | -0.51 | -0.75 | 2.386 | 0.242 | 9.31 | 17.3 |
| 3.9 | 6.61 | 5.95 | 5.43 | -0.21 | -0.12 | -1.11 | 1.77 | 1.39 | 0.79 | 0.69 | -0.58 | -0.99 | 2.463 | 0.268 | 10.58 | 18.4 |
| 4.0 | 6.11 | 5.44 | 5.38 | -0.29 | 0.19 | -0.92 | 2.75 | 1.34 | 0.82 | 0.66 | -0.70 | -0.92 | 2.400 | 0.341 | 13.82 | 18.1 |
| 4.1 | 6.11 | 6.44 | 5.89 | -0.76 | 0.51 | -1.43 | 2.58 | 1.46 | 1.00 | 0.33 | -0.36 | -1.08 | 2.502 | 0.335 | 13.93 | 19.2 |
| 4.2 | 7.29 | 6.46 | 6.21 | -0.51 | 0.35 | -1.56 | 3.76 | 2.26 | 1.59 | 0.12 | -0.26 | -1.63 | 2.624 | 0.484 | 20.59 | 21.3 |
| 4.3 | 2.76 | 4.91 | 4.75 | 0.24 | -0.04 | -0.11 | 3.22 | 2.16 | 1.60 | -0.14 | -0.01 | -1.66 | 2.108 | 0.552 | 24.04 | 16.9 |
| 4.4 | 6.34 | 6.48 | 6.01 | -0.05 | -0.04 | -1.24 | 3.40 | 3.27 | 2.37 | 0.63 | -0.61 | -2.53 | 2.573 | 0.586 | 26.13 | 21.6 |
| 4.5 | 5.27 | 5.06 | 5.06 | -0.50 | 0.53 | 0.00 | 5.92 | 4.87 | 3.49 | 0.28 | -0.40 | -3.77 | 2.463 | 0.967 | 44.09 | 24.7 |
| 4.6 | 3.51 | 3.06 | 3.72 | -0.23 | 0.32 | 1.72 | 5.44 | 3.72 | 2.70 | 0.36 | -0.29 | -2.78 | 2.081 | 0.950 | 44.31 | 23.2 |
| 4.7 | 2.69 | 3.78 | 4.20 | -0.78 | 0.67 | 1.38 | 5.18 | 3.28 | 2.49 | 0.17 | -0.15 | -2.41 | 2.081 | 0.878 | 41.82 | 22.4 |
| 4.8 | 2.56 | 3.35 | 3.80 | -0.49 | 0.37 | 1.94 | 3.82 | 2.44 | 1.71 | -0.09 | 0.04 | -1.48 | 1.927 | 0.689 | 33.51 | 18.6 |
| 4.9 | 2.57 | 3.87 | 4.44 | -0.39 | 0.31 | 1.52 | 4.22 | 2.71 | 1.76 | 0.05 | -0.05 | -1.42 | 2.033 | 0.712 | 35.35 | 19.1 |
| 5.0 | 1.92 | 3.65 | 4.49 | -0.47 | 0.34 | 1.76 | 3.57 | 2.75 | 1.97 | -0.12 | -0.03 | -1.39 | 1.963 | 0.705 | 35.71 | 18.8 |
| 5.1 | 1.92 | 3.62 | 4.36 | -0.39 | 0.44 | 1.93 | 2.95 | 2.62 | 1.93 | -0.19 | -0.01 | -1.14 | 1.928 | 0.649 | 33.54 | 17.4 |
| 5.2 | 2.15 | 3.77 | 4.66 | -0.36 | 0.43 | 1.84 | 2.45 | 2.06 | 1.66 | -0.16 | 0.16 | -0.57 | 1.951 | 0.528 | 27.80 | 14.9 |
| 5.3 | 2.18 | 3.60 | 4.37 | -0.23 | 0.16 | 1.88 | 2.51 | 2.71 | 2.29 | -0.19 | 0.28 | -0.75 | 1.948 | 0.642 | 34.46 | 16.2 |
| 5.4 | 2.90 | 4.13 | 4.79 | -0.38 | 0.20 | 1.63 | 1.97 | 2.31 | 1.87 | -0.10 | 0.08 | -0.42 | 2.047 | 0.502 | 27.45 | 14.7 |
| 5.5 | 3.09 | 4.00 | 5.10 | -0.42 | 0.24 | 1.70 | 2.36 | 2.52 | 1.96 | -0.39 | 0.15 | -0.48 | 2.089 | 0.546 | 30.41 | 15.8 |
| 5.6 | 3.28 | 4.27 | 5.37 | -0.17 | 0.17 | 1.75 | 2.27 | 2.57 | 2.15 | -0.46 | 0.29 | -0.43 | 2.145 | 0.543 | 30.81 | 16.3 |
| 5.7 | 3.46 | 4.25 | 5.57 | -0.18 | 0.06 | 1.92 | 2.52 | 2.72 | 2.43 | -0.38 | 0.26 | -0.29 | 2.183 | 0.585 | 33.80 | 17.1 |
| 5.8 | 3.48 | 4.28 | 5.73 | 0.02 | -0.07 | 1.96 | 2.71 | 2.87 | 2.76 | -0.50 | 0.05 | -0.10 | 2.212 | 0.628 | 36.94 | 17.8 |
| 5.9 | 3.42 | 4.43 | 5.84 | 0.20 | 0.18 | 1.84 | 3.25 | 3.50 | 3.45 | -0.48 | 0.03 | 0.31 | 2.264 | 0.751 | 44.91 | 19.5 |
| 6.0 | 3.49 | 4.17 | 6.04 | 0.16 | 0.13 | 1.87 | 3.06 | 3.38 | 3.88 | -0.22 | 0.04 | 0.02 | 2.267 | 0.759 | 46.13 | 19.7 |
| 6.1 | 3.56 | 4.58 | 5.82 | 0.16 | 0.11 | 2.26 | 3.42 | 3.33 | 4.15 | -0.23 | 0.22 | 0.22 | 2.297 | 0.791 | 48.93 | 20.4 |
| 6.2 | 3.38 | 4.57 | 5.70 | 0.29 | 0.03 | 2.39 | 3.42 | 4.37 | 5.11 | -0.07 | 0.13 | 1.02 | 2.324 | 0.925 | 58.14 | 21.7 |
| 6.3 | 3.02 | 3.92 | 5.30 | 0.10 | 0.07 | 1.99 | 3.96 | 4.51 | 5.67 | 0.02 | 0.13 | 1.54 | 2.271 | 1.038 | 66.29 | 22.4 |
| 6.4 | 2.69 | 3.35 | 4.32 | 0.13 | 0.07 | 1.17 | 3.55 | 4.36 | 6.17 | 0.03 | 0.32 | 1.45 | 2.154 | 1.089 | 70.66 | 21.9 |
| 6.5 | 3.02 | 3.42 | 3.73 | 0.01 | -0.01 | 1.17 | 3.90 | 4.99 | 6.56 | 0.09 | 0.32 | 1.44 | 2.186 | 1.178 | 77.61 | 23.7 |
| 6.6 | 3.08 | 3.12 | 3.62 | -0.13 | -0.18 | 0.99 | 3.96 | 4.75 | 6.13 | 0.16 | 0.15 | 1.42 | 2.145 | 1.153 | 77.12 | 23.1 |
| 6.7 | 2.64 | 2.75 | 3.01 | -0.26 | -0.02 | 0.77 | 4.09 | 4.83 | 6.30 | -0.14 | -0.04 | 1.43 | 2.074 | 1.224 | 83.11 | 23.7 |
| 6.8 | 2.38 | 2.18 | 1.99 | -0.09 | 0.00 | 0.63 | 4.68 | 4.71 | 6.76 | -0.25 | 0.24 | 1.17 | 1.999 | 1.347 | 92.80 | 25.6 |
| 6.9 | 2.13 | 2.30 | 1.67 | 0.00 | -0.07 | 0.71 | 4.34 | 4.76 | 6.39 | -0.33 | 0.08 | 1.31 | 1.948 | 1.326 | 92.73 | 25.0 |
| 7.0 | 1.51 | 1.87 | 1.04 | 0.10 | -0.06 | 0.48 | 4.62 | 4.65 | 5.81 | -0.17 | 0.09 | 1.46 | 1.831 | 1.372 | 97.32 | 25.6 |
| 7.1 | 1.65 | 1.67 | 0.73 | 0.17 | -0.11 | 0.18 | 4.42 | 4.82 | 5.60 | -0.36 | -0.03 | 1.49 | 1.800 | 1.374 | 98.91 | 25.5 |
| 7.2 | 1.43 | 1.38 | 0.80 | 0.28 | 0.00 | -0.09 | 3.99 | 4.19 | 4.63 | -0.08 | 0.00 | 1.12 | 1.679 | 1.271 | 92.77 | 23.3 |
| 7.3 | 1.18 | 1.29 | 0.71 | 0.22 | -0.01 | 0.10 | 4.20 | 4.28 | 5.06 | 0.08 | 0.07 | 0.99 | 1.689 | 1.337 | 98.95 | 24.8 |
| 7.4 | 1.12 | 1.21 | 0.67 | 0.05 | -0.07 | 0.02 | 4.44 | 4.01 | 4.84 | -0.05 | 0.02 | 0.95 | 1.665 | 1.331 | 99.81 | 24.7 |
| 7.5 | 0.41 | 1.11 | 0.27 | 0.09 | -0.02 | 0.07 | 3.99 | 3.73 | 4.38 | 0.00 | -0.01 | 0.87 | 1.529 | 1.320 | 100.31 | 24.6 |
| 7.6 | 0.64 | 1.48 | 0.47 | 0.15 | 0.16 | 0.08 | 3.82 | 3.84 | 4.46 | -0.02 | 0.01 | 0.87 | 1.580 | 1.279 | 98.51 | 23.6 |
| 7.7 | 0.37 | 1.35 | 0.17 | 0.05 | 0.03 | 0.09 | 3.83 | 3.92 | 4.18 | 0.10 | 0.31 | 0.97 | 1.525 | 1.303 | 101.71 | 24.3 |
| 7.8 | 0.18 | 1.03 | 0.12 | 0.03 | -0.11 | -0.04 | 3.53 | 3.96 | 3.98 | -0.09 | 0.18 | 0.98 | 1.465 | 1.305 | 103.14 | 24.5 |
| 7.9 | 0.15 | 1.12 | 0.11 | 0.20 | -0.19 | -0.13 | 3.26 | 3.95 | 3.70 | 0.06 | 0.02 | 0.88 | 1.437 | 1.266 | 101.37 | 23.8 |
| 8.0 | 0.12 | 0.89 | 0.10 | 0.05 | -0.09 | -0.18 | 3.17 | 4.00 | 3.74 | 0.09 | -0.01 | 0.73 | 1.418 | 1.281 | 103.88 | 24.2 |
| 8.1 | 0.25 | 0.82 | 0.04 | -0.03 | -0.11 | -0.06 | 2.83 | 3.75 | 3.57 | -0.05 | 0.04 | 0.90 | 1.374 | 1.231 | 101.09 | 23.0 |
| 8.2 | 0.18 | 0.63 | -0.08 | 0.08 | -0.08 | -0.24 | 2.71 | 3.63 | 3.29 | -0.10 | -0.02 | 0.78 | 1.315 | 1.220 | 101.36 | 22.9 |
| 8.3 | 0.05 | 0.25 | -0.05 | 0.30 | -0.04 | -0.24 | 2.67 | 3.30 | 3.02 | 0.06 | -0.07 | 0.71 | 1.240 | 1.208 | 101.58 | 23.2 |
| 8.4 | -0.04 | 0.20 | -0.18 | 0.06 | -0.06 | -0.23 | 2.68 | 3.61 | 3.17 | 0.06 | -0.09 | 0.86 | 1.254 | 1.257 | 107.02 | 24.4 |
| 8.5 | 0.04 | 0.27 | -0.14 | 0.11 | 0.05 | -0.24 | 2.47 | 3.37 | 3.01 | 0.16 | -0.06 | 0.64 | 1.226 | 1.203 | 103.65 | 23.2 |
| 8.6 | 0.04 | 0.06 | -0.27 | 0.02 | 0.00 | -0.35 | 2.29 | 3.18 | 2.85 | 0.07 | -0.09 | 0.76 | 1.166 | 1.190 | 103.70 | 23.1 |
| 8.7 | 0.12 | 0.29 | -0.05 | 0.02 | 0.02 | -0.35 | 2.20 | 2.96 | 2.62 | 0.12 | 0.01 | 0.61 | 1.165 | 1.112 | 98.09 | 21.0 |
| 8.8 | 0.18 | 0.11 | -0.12 | 0.04 | 0.09 | -0.35 | 2.10 | 3.21 | 2.69 | 0.04 | -0.07 | 0.67 | 1.168 | 1.142 | 101.85 | 21.7 |
| 8.9 | 0.16 | 0.00 | -0.16 | 0.01 | 0.05 | -0.41 | 1.97 | 2.95 | 2.49 | 0.13 | 0.02 | 0.57 | 1.112 | 1.111 | 100.22 | 21.4 |
| 9.0 | 0.33 | -0.19 | -0.10 | 0.01 | 0.06 | -0.40 | 1.83 | 2.76 | 2.28 | 0.07 | 0.06 | 0.52 | 1.074 | 1.068 | 97.38 | 20.5 |
| 9.1 | 0.39 | -0.11 | 0.01 | -0.08 | -0.09 | -0.44 | 1.98 | 2.64 | 2.30 | 0.09 | 0.04 | 0.47 | 1.097 | 1.051 | 96.96 | 19.9 |
| 9.2 | 0.36 | -0.06 | 0.02 | -0.01 | 0.00 | -0.45 | 1.87 | 2.48 | 2.27 | -0.04 | -0.05 | 0.40 | 1.077 | 1.025 | 95.61 | 19.4 |
| 9.3 | 0.47 | -0.09 | -0.02 | 0.02 | -0.02 | -0.48 | 1.79 | 2.41 | 2.09 | 0.02 | -0.01 | 0.36 | 1.052 | 0.995 | 93.79 | 18.9 |
| 9.4 | 0.68 | 0.06 | 0.06 | -0.02 | -0.01 | -0.42 | 2.00 | 2.33 | 2.14 | 0.09 | -0.03 | 0.30 | 1.105 | 0.975 | 92.94 | 18.0 |
| 9.5 | 0.44 | 0.06 | 0.06 | 0.01 | 0.02 | -0.45 | 2.02 | 2.32 | 2.12 | 0.01 | -0.06 | 0.26 | 1.084 | 0.993 | 95.61 | 18.7 |
| 9.6 | 0.46 | 0.03 | 0.07 | -0.03 | 0.07 | -0.34 | 2.03 | 2.30 | 2.05 | 0.06 | -0.01 | 0.23 | 1.078 | 0.987 | 96.05 | 18.6 |
| 9.7 | 0.33 | -0.16 | 0.03 | -0.05 | 0.02 | -0.39 | 1.94 | 2.31 | 1.96 | 0.07 | 0.04 | 0.28 | 1.034 | 1.000 | 98.32 | 19.4 |
| 9.8 | 0.44 | -0.08 | 0.08 | -0.04 | 0.01 | -0.44 | 1.99 | 2.09 | 1.97 | 0.00 | -0.08 | 0.25 | 1.040 | 0.969 | 96.22 | 18.6 |
| 9.9 | 0.28 | 0.02 | 0.13 | -0.02 | 0.10 | -0.42 | 1.95 | 2.05 | 1.78 | 0.02 | 0.02 | 0.17 | 1.018 | 0.947 | 94.98 | 18.2 |
| 10.0 | 0.25 | 0.00 | 0.20 | -0.02 | 0.02 | -0.40 | 1.85 | 2.01 | 1.83 | 0.02 | 0.07 | 0.16 | 1.013 | 0.935 | 94.80 | 17.9 |
| 10.1 | 0.28 | -0.03 | 0.12 | 0.00 | 0.00 | -0.43 | 1.77 | 2.08 | 1.87 | 0.02 | 0.01 | 0.13 | 1.008 | 0.946 | 96.84 | 18.4 |
| 10.2 | 0.18 | -0.16 | 0.08 | -0.01 | -0.01 | -0.38 | 1.82 | 1.93 | 1.81 | 0.08 | 0.03 | 0.05 | 0.971 | 0.955 | 98.68 | 19.3 |
| 10.3 | 0.23 | -0.06 | 0.19 | -0.07 | 0.03 | -0.33 | 1.62 | 1.79 | 1.71 | 0.04 | 0.02 | 0.05 | 0.956 | 0.892 | 93.17 | 17.6 |
| 10.4 | 0.21 | -0.04 | 0.15 | -0.10 | 0.00 | -0.30 | 1.62 | 1.78 | 1.72 | 0.03 | 0.02 | 0.08 | 0.952 | 0.895 | 94.38 | 17.6 |
| 10.5 | 0.30 | 0.02 | 0.25 | -0.12 | 0.05 | -0.35 | 1.56 | 1.73 | 1.64 | -0.03 | 0.01 | 0.05 | 0.960 | 0.855 | 90.99 | 16.5 |
| 10.6 | 0.22 | -0.04 | 0.22 | -0.02 | 0.03 | -0.24 | 1.48 | 1.69 | 1.68 | -0.07 | 0.06 | -0.04 | 0.938 | 0.863 | 92.72 | 16.9 |
| 10.7 | 0.23 | -0.09 | 0.14 | -0.02 | 0.01 | -0.18 | 1.39 | 1.58 | 1.64 | -0.02 | 0.06 | 0.02 | 0.903 | 0.850 | 92.16 | 17.0 |
| 10.8 | 0.31 | -0.02 | 0.23 | -0.02 | -0.01 | -0.20 | 1.32 | 1.51 | 1.58 | -0.02 | 0.03 | 0.08 | 0.910 | 0.810 | 88.63 | 15.5 |
| 10.9 | 0.37 | -0.02 | 0.14 | -0.01 | 0.00 | -0.20 | 1.36 | 1.52 | 1.62 | -0.01 | 0.04 | 0.05 | 0.915 | 0.819 | 90.51 | 15.8 |
| 11.0 | 0.39 | -0.02 | 0.17 | -0.02 | -0.02 | -0.21 | 1.35 | 1.45 | 1.52 | 0.00 | 0.06 | 0.11 | 0.903 | 0.798 | 88.94 | 15.3 |
| 11.1 | 0.40 | 0.04 | 0.25 | -0.05 | -0.03 | -0.25 | 1.36 | 1.32 | 1.50 | -0.01 | 0.01 | 0.06 | 0.906 | 0.770 | 86.61 | 14.6 |
| 11.2 | 0.43 | 0.11 | 0.23 | -0.03 | 0.00 | -0.25 | 1.36 | 1.32 | 1.50 | -0.03 | 0.00 | 0.08 | 0.914 | 0.760 | 86.25 | 14.0 |
| 11.3 | 0.35 | 0.08 | 0.16 | -0.02 | 0.01 | -0.23 | 1.33 | 1.32 | 1.47 | -0.02 | 0.02 | 0.02 | 0.889 | 0.772 | 88.36 | 14.9 |
| 11.4 | 0.38 | 0.10 | 0.19 | 0.00 | -0.03 | -0.18 | 1.30 | 1.30 | 1.38 | -0.04 | 0.01 | 0.05 | 0.886 | 0.748 | 86.48 | 14.1 |
| 11.5 | 0.32 | 0.07 | 0.18 | -0.01 | 0.00 | -0.21 | 1.23 | 1.21 | 1.34 | -0.02 | 0.03 | 0.07 | 0.855 | 0.738 | 85.97 | 14.4 |
| 11.6 | 0.33 | 0.13 | 0.17 | -0.01 | 0.00 | -0.24 | 1.21 | 1.15 | 1.29 | 0.00 | 0.02 | 0.05 | 0.852 | 0.716 | 84.23 | 13.9 |
| 11.7 | 0.45 | 0.18 | 0.29 | -0.01 | -0.02 | -0.22 | 1.18 | 1.16 | 1.30 | 0.00 | 0.04 | 0.01 | 0.884 | 0.687 | 81.52 | 12.5 |
| 11.8 | 0.39 | 0.23 | 0.25 | -0.03 | -0.02 | -0.21 | 1.23 | 1.14 | 1.33 | 0.00 | 0.02 | 0.00 | 0.883 | 0.699 | 83.64 | 12.7 |
| 11.9 | 0.37 | 0.22 | 0.23 | -0.03 | -0.01 | -0.15 | 1.19 | 1.16 | 1.32 | -0.01 | 0.03 | -0.02 | 0.873 | 0.700 | 84.45 | 12.8 |
| 12.0 | 0.37 | 0.19 | 0.16 | -0.03 | -0.03 | -0.18 | 1.15 | 1.13 | 1.27 | -0.06 | 0.04 | 0.03 | 0.850 | 0.696 | 84.62 | 13.2 |
| 12.1 | 0.41 | 0.23 | 0.22 | 0.02 | -0.05 | -0.17 | 1.08 | 1.03 | 1.20 | -0.03 | 0.02 | 0.03 | 0.845 | 0.653 | 80.05 | 11.9 |
| 12.2 | 0.45 | 0.26 | 0.21 | 0.01 | -0.02 | -0.21 | 1.12 | 1.06 | 1.19 | 0.00 | 0.00 | 0.00 | 0.857 | 0.655 | 81.04 | 12.0 |
| 12.3 | 0.40 | 0.30 | 0.26 | 0.00 | -0.01 | -0.17 | 1.10 | 1.04 | 1.15 | 0.00 | 0.05 | 0.02 | 0.855 | 0.643 | 80.15 | 11.5 |
| 12.4 | 0.43 | 0.28 | 0.25 | 0.01 | -0.05 | -0.19 | 1.10 | 1.07 | 1.14 | 0.02 | 0.00 | -0.01 | 0.857 | 0.643 | 80.82 | 11.6 |
| 12.5 | 0.43 | 0.26 | 0.19 | -0.03 | -0.02 | -0.16 | 1.04 | 1.00 | 1.11 | -0.01 | 0.03 | -0.05 | 0.832 | 0.630 | 79.81 | 11.7 |
| 12.6 | 0.43 | 0.30 | 0.23 | -0.01 | -0.05 | -0.13 | 0.99 | 0.96 | 1.03 | -0.02 | 0.01 | 0.02 | 0.826 | 0.603 | 77.06 | 10.9 |
| 12.7 | 0.46 | 0.34 | 0.27 | 0.00 | -0.04 | -0.14 | 1.02 | 0.96 | 1.04 | -0.01 | -0.02 | 0.02 | 0.843 | 0.596 | 76.78 | 10.4 |
| 12.8 | 0.47 | 0.32 | 0.27 | -0.01 | -0.02 | -0.18 | 1.00 | 0.97 | 0.98 | -0.01 | -0.01 | 0.03 | 0.834 | 0.589 | 76.39 | 10.4 |
| 12.9 | 0.47 | 0.38 | 0.34 | 0.02 | -0.02 | -0.20 | 0.96 | 0.91 | 1.01 | -0.01 | -0.02 | -0.01 | 0.848 | 0.566 | 73.96 | 9.6 |
| 13.0 | 0.53 | 0.38 | 0.35 | -0.01 | -0.02 | -0.15 | 0.93 | 0.87 | 0.95 | 0.03 | 0.00 | -0.03 | 0.846 | 0.543 | 71.48 | 8.9 |
| 13.1 | 0.47 | 0.37 | 0.35 | -0.04 | -0.02 | -0.12 | 0.90 | 0.84 | 0.97 | 0.00 | -0.02 | -0.04 | 0.832 | 0.542 | 72.00 | 9.0 |
| 13.2 | 0.52 | 0.46 | 0.30 | -0.03 | -0.01 | -0.14 | 0.90 | 0.90 | 0.93 | -0.02 | 0.00 | -0.03 | 0.845 | 0.538 | 71.99 | 8.8 |
| 13.5 | 0.62 | 0.48 | 0.49 | 0.00 | 0.00 | -0.12 | 0.87 | 0.81 | 0.82 | -0.04 | 0.01 | -0.02 | 0.871 | 0.478 | 65.41 | 6.8 |
| 14.0 | 0.65 | 0.54 | 0.46 | 0.01 | 0.00 | -0.13 | 0.87 | 0.82 | 0.94 | -0.01 | 0.01 | 0.04 | 0.890 | 0.493 | 70.01 | 6.9 |
| 14.5 | 0.64 | 0.60 | 0.51 | 0.00 | -0.04 | -0.22 | 0.93 | 0.84 | 0.80 | 0.00 | 0.02 | -0.04 | 0.900 | 0.476 | 69.97 | 6.7 |
| 15.0 | 0.66 | 0.60 | 0.55 | 0.01 | -0.03 | -0.09 | 0.88 | 0.75 | 0.76 | -0.03 | -0.03 | -0.03 | 0.896 | 0.446 | 67.79 | 5.7 |
| 15.5 | 0.66 | 0.75 | 0.68 | 0.01 | -0.03 | -0.09 | 0.74 | 0.76 | 0.72 | 0.02 | -0.03 | -0.05 | 0.926 | 0.398 | 62.60 | 4.3 |
| 16.0 | 0.72 | 0.70 | 0.67 | 0.00 | 0.01 | -0.03 | 0.71 | 0.73 | 0.72 | 0.01 | -0.01 | -0.07 | 0.921 | 0.389 | 63.13 | 4.1 |
| 16.5 | 0.76 | 0.77 | 0.65 | 0.00 | 0.04 | 0.01 | 0.63 | 0.72 | 0.71 | 0.00 | -0.01 | -0.01 | 0.928 | 0.370 | 61.95 | 3.7 |
| 17.0 | 0.78 | 0.83 | 0.70 | -0.03 | 0.00 | -0.03 | 0.72 | 0.76 | 0.68 | -0.04 | 0.01 | -0.04 | 0.955 | 0.377 | 64.93 | 3.7 |
| 17.5 | 0.93 | 0.76 | 0.77 | -0.01 | -0.04 | -0.10 | 0.70 | 0.76 | 0.70 | 0.00 | -0.01 | -0.02 | 0.977 | 0.367 | 65.17 | 3.5 |
| 18.0 | 0.91 | 0.81 | 0.83 | 0.01 | 0.03 | -0.11 | 0.83 | 0.80 | 0.69 | -0.02 | -0.02 | -0.02 | 1.000 | 0.387 | 70.67 | 3.7 |
| 18.5 | 0.88 | 0.76 | 0.80 | 0.02 | 0.01 | -0.10 | 0.95 | 0.95 | 0.84 | -0.02 | -0.03 | -0.05 | 1.009 | 0.453 | 84.89 | 4.9 |
| 19.0 | 0.79 | 0.62 | 0.73 | 0.01 | 0.01 | -0.05 | 0.95 | 0.90 | 0.84 | 0.00 | -0.06 | -0.09 | 0.964 | 0.465 | 89.61 | 5.4 |
| 19.5 | 0.78 | 0.66 | 0.85 | 0.03 | 0.00 | -0.04 | 0.93 | 0.82 | 0.83 | 0.03 | -0.02 | -0.04 | 0.978 | 0.441 | 87.08 | 4.8 |
| 20.0 | 0.74 | 0.62 | 0.82 | 0.03 | 0.03 | -0.02 | 1.09 | 0.87 | 1.04 | 0.00 | 0.02 | -0.11 | 0.991 | 0.506 | 102.58 | 6.1 |
| 20.5 | 0.60 | 0.62 | 0.66 | 0.00 | -0.06 | -0.01 | 0.97 | 0.89 | 1.05 | 0.05 | 0.02 | -0.08 | 0.943 | 0.513 | 106.66 | 6.6 |
| 21.0 | 0.51 | 0.52 | 0.43 | -0.06 | 0.01 | 0.02 | 1.00 | 0.84 | 1.01 | -0.02 | 0.01 | -0.04 | 0.882 | 0.539 | 114.81 | 8.0 |
| 21.5 | 0.33 | 0.37 | 0.32 | -0.02 | 0.01 | 0.00 | 0.89 | 0.79 | 0.90 | -0.01 | 0.00 | -0.04 | 0.796 | 0.540 | 117.68 | 9.5 |
| 22.0 | 0.32 | 0.38 | 0.25 | 0.01 | -0.02 | -0.01 | 0.69 | 0.68 | 0.73 | -0.02 | -0.03 | 0.01 | 0.737 | 0.476 | 106.03 | 9.1 |
| 22.5 | 0.34 | 0.41 | 0.33 | 0.01 | 0.01 | -0.01 | 0.68 | 0.65 | 0.59 | 0.01 | -0.02 | -0.01 | 0.740 | 0.432 | 98.62 | 8.0 |
| 23.0 | 0.32 | 0.34 | 0.32 | 0.00 | 0.02 | 0.02 | 0.65 | 0.60 | 0.64 | 0.00 | 0.00 | -0.02 | 0.722 | 0.439 | 102.42 | 8.6 |
| 23.5 | 0.35 | 0.39 | 0.32 | 0.00 | -0.01 | -0.01 | 0.65 | 0.61 | 0.53 | 0.00 | 0.00 | 0.01 | 0.721 | 0.413 | 98.35 | 8.0 |
| 24.0 | 0.31 | 0.35 | 0.32 | 0.01 | -0.01 | -0.01 | 0.49 | 0.55 | 0.49 | 0.00 | 0.00 | -0.02 | 0.683 | 0.374 | 91.04 | 8.1 |
| 24.5 | 0.34 | 0.34 | 0.31 | -0.01 | 0.01 | -0.01 | 0.46 | 0.49 | 0.44 | 0.00 | 0.02 | 0.00 | 0.671 | 0.344 | 85.47 | 7.8 |
| 25.0 | 0.35 | 0.33 | 0.33 | 0.00 | 0.00 | -0.01 | 0.40 | 0.42 | 0.39 | -0.01 | 0.00 | -0.03 | 0.656 | 0.305 | 77.37 | 7.5 |

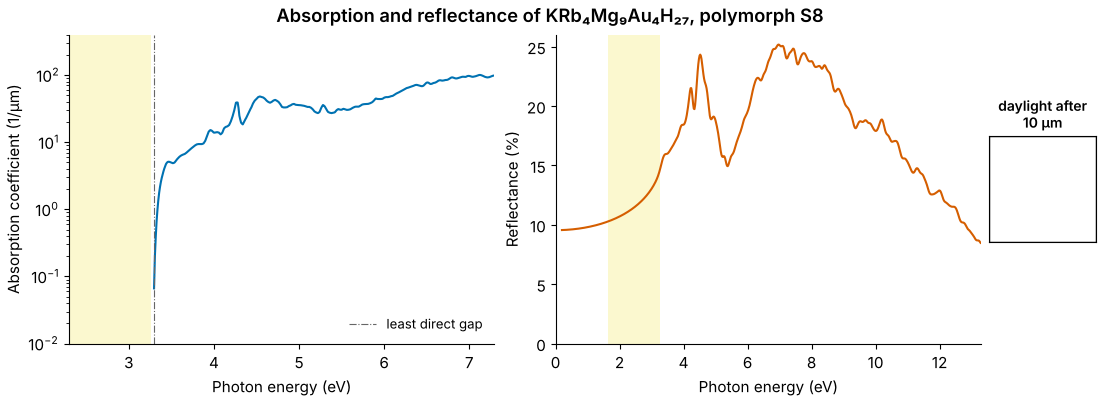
The absorption coefficient of the mean permittivity (left), and the reflectance face on as a mean over polarisations, smoothed by 0.05 eV (middle), moved up by 0.44 eV to HSE06's gap. Yellow marks the visible range. The square is the colour of daylight after 10 µm of the crystal, with no loss to reflection.

Daylight that has passed 10 µm of the crystal has the CIELAB coordinates L* 100, a* 0, b* 0, which is colourless. With no shift it has L* 100, a* -6, b* 10, which is pale yellow-green. Daylight and the eye are the CIE's standards, D65 and the observer of 1931. Excitons, which are left out, absorb below the gap, and so could colour it.

These are the most prominent peaks of the mean ε₂ between bands below 13 eV, after smoothing by 0.1 eV. The shares are those of the transitions within 0.25 eV of each, by the shells on which they start and end.

| Energy (eV) | ε₂ | Largest shares |
| --- | --- | --- |
| 4.54 | 4.03 | H s → Au p 17% and Au d → Au p 13% |
| 6.78 | 5.16 | many pairs of shells |

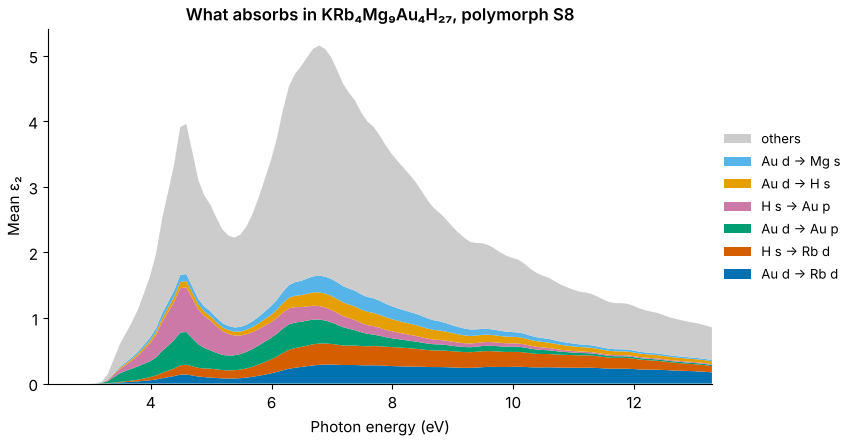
The mean ε₂, moved up by 0.44 eV to HSE06's gap, smoothed by 0.1 eV and split by the shells on which its transitions start and end. The shares are those at the coarser mesh's points, by the states' weights in the atoms' spheres.

#### Energy loss and films

A fast electron loses energy in proportion to −Im(1/ε), which peaks at a plasmon, where ε₁ passes through zero. A peak at which ε₁ stays far from zero comes from transitions between bands, and the main plasmon can lie above the range shown. Local fields, which are left out, move such peaks, and transitions above 30 eV count here only by their static part. The curve is highest near the end of its range, and isn't reliable there, since local fields can damp such a rise strongly and the calculated bands are running out.

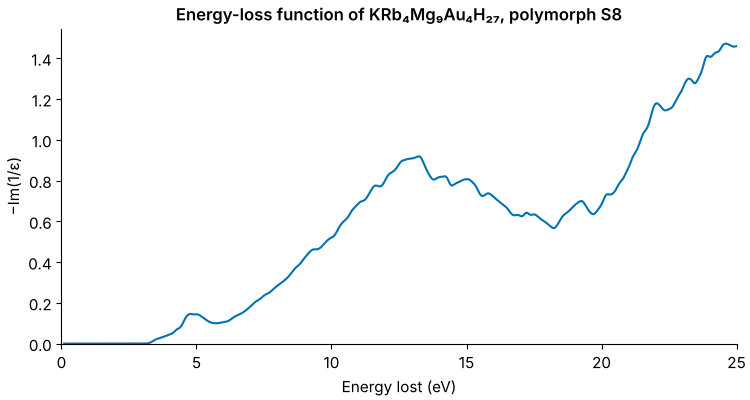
The loss function of the mean permittivity, as fast electrons would see it at small angles, moved up by 0.44 eV to HSE06's gap, smoothed by 0.1 eV.

| Peak (eV) | −Im(1/ε) | ε₁ there | ε₂ there |
| --- | --- | --- | --- |
| 13.24 | 0.92 | 0.41 | 0.88 |

A free-standing film of thickness d passes the share |(1 − r²) e^(iδ) / (1 − r² e^(2iδ))|² of the light, with r = (√ε − 1)/(√ε + 1) and δ = 2π √ε d/λ. The table gives it in %, for the mean permittivity.

| Wavelength (nm) | 50 nm | 200 nm | 1000 nm |
| --- | --- | --- | --- |
| 193 | 2.4 | 0.0 | 0.0 |
| 248 | 14.2 | 0.1 | 0.0 |
| 355 | 48.9 | 24.0 | 0.5 |
| 405 | 58.6 | 90.4 | 62.5 |
| 486 | 64.0 | 69.9 | 65.1 |
| 589 | 70.7 | 69.9 | 76.9 |
| 656 | 74.4 | 84.9 | 99.9 |
| 1064 | 87.7 | 77.6 | 69.7 |
| 1550 | 93.7 | 67.7 | 68.1 |
| 2500 | 97.4 | 76.1 | 68.1 |

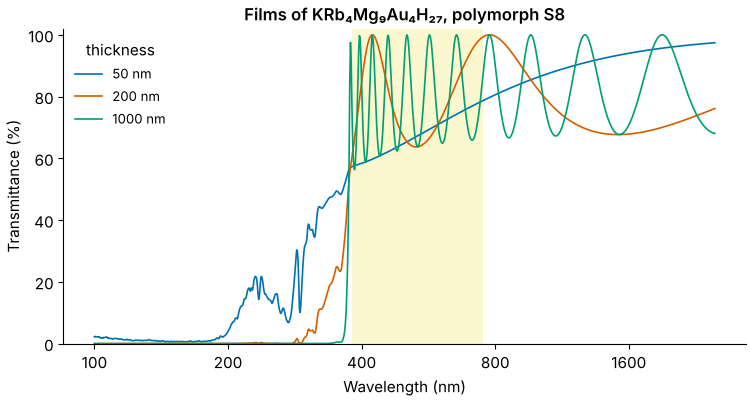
The transmittance of free-standing films of fine grains, with their interference fringes, moved up by 0.44 eV to HSE06's gap. Yellow marks the visible range.

#### Refractive index

Under the gap the principal indices are the roots of the tensor's eigenvalues, and the birefringence is the greatest less the least. The lattice's part, which lowers the index in the infrared, is left out.

| Wavelength (nm) | Least | Middle | Greatest | Mean | Birefringence |
| --- | --- | --- | --- | --- | --- |
| 405 | 1.975 | 2.165 | 2.305 | 2.148 | 0.330 |
| 486 | 1.926 | 2.054 | 2.133 | 2.038 | 0.207 |
| 589 | 1.896 | 1.995 | 2.056 | 1.982 | 0.160 |
| 656 | 1.884 | 1.975 | 2.029 | 1.963 | 0.145 |
| 1064 | 1.856 | 1.927 | 1.971 | 1.918 | 0.115 |
| 1550 | 1.848 | 1.914 | 1.954 | 1.905 | 0.107 |
| 2500 | 1.843 | 1.906 | 1.946 | 1.898 | 0.103 |
| 5000 | 1.841 | 1.903 | 1.942 | 1.895 | 0.101 |

The Abbe number is (n₅₈₉ − 1)/(n₄₈₆ − n₆₅₆) = 0.9823/0.07521 = 13. Infrared phonons and excitons, which are missing, would both lower it.

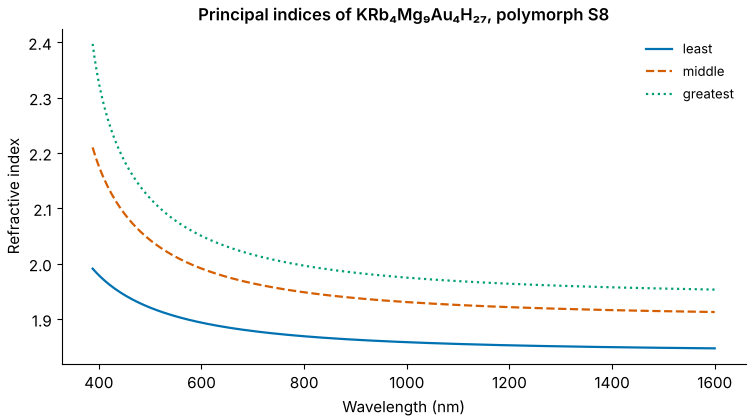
The three principal refractive indices where the crystal doesn't absorb by direct transitions, moved up by 0.44 eV to HSE06's gap. The lattice's part is left out.

Up to 2.47 eV the mean permittivity fits Sellmeier's form n² = 2.1152 + 1.4751 λ²/(λ² − 0.06562), with λ in µm, and misses by 3.1e-04 as a root mean square. From it come the group index, n − λ dn/dλ, and the dispersion of the group velocity, λ³/(2πc²) d²n/dλ². The lattice's part, which turns the dispersion negative in the infrared, is left out.

| Wavelength (nm) | Index | Group index | Dispersion (fs²/mm) |
| --- | --- | --- | --- |
| 589 | 1.984 | 2.197 | 853 |
| 656 | 1.964 | 2.123 | 674 |
| 1064 | 1.919 | 1.969 | 305 |
| 1550 | 1.906 | 1.928 | 190 |
| 2500 | 1.899 | 1.907 | 112 |

#### Excitons

The gap is indirect, so this is the exciton between the two band edges, and not the one that light makes directly. The band structure's run gave the edges' curvatures along x, y and z, as inverse masses in units of the free electron's: 0.787, 0.220, 0.420 for holes and 1.717, 1.118, 0.740 for electrons. Their means are 0.476 and 1.192, so the reduced mass is μ = 1/(0.476 + 1.192) = 0.600. With the electronic permittivity ε = 3.59, the hydrogen model binds an exciton by 13.606 eV × μ/ε² = 633 meV, at a radius of 0.529 Å × ε/μ = 3.2 Å. That radius is under 8 Å, the least at which the model is trusted here, so the number only says that the exciton is tightly bound.

#### As a solar absorber

A film of thickness d with a mirror behind it absorbs the share 1 − exp(−2αd) of each energy in the standard spectrum AM1.5G (ASTM G173, 1000 W/m²), which gives its short-circuit current J. Its dark current is taken as the emission of a perfect absorber with its gap of 3.2683 eV, without spin–orbit coupling, at 300 K: J₀ = 2πq (kT)³ (x² + 2x + 2) exp(−x)/(h³c²) = 5.53e-49 mA/cm², with q the electron's charge and x the gap over kT. So a weak edge lowers the current, and isn't allowed to raise the open-circuit voltage, V = kT ln(J/J₀ + 1)/q. The efficiency is the greatest power on the diode's curve, J × V × the fill factor, over the sunlight's. All the sunlight above the gap would give 0.9 mA/cm² and 2.5%, which is Shockley and Queisser's limit. Defects, reflection and transport are left out.

| Thickness (nm) | J (mA/cm²) | Share of the light above the gap (%) | V (V) | Fill factor | Efficiency (%) |
| --- | --- | --- | --- | --- | --- |
| 50 | 0.32 | 35 | 2.843 | 0.949 | 0.9 |
| 100 | 0.48 | 54 | 2.854 | 0.949 | 1.3 |
| 200 | 0.64 | 71 | 2.861 | 0.949 | 1.7 |
| 500 | 0.75 | 83 | 2.865 | 0.949 | 2.0 |
| 1000 | 0.78 | 87 | 2.866 | 0.949 | 2.1 |
| 2000 | 0.80 | 89 | 2.867 | 0.949 | 2.2 |
| 5000 | 0.82 | 91 | 2.867 | 0.949 | 2.2 |

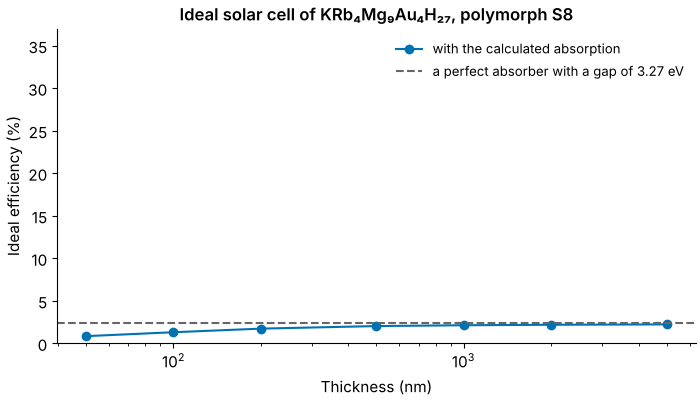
An ideal solar cell's efficiency against the film's thickness, with two passes of the light and a perfect absorber's dark current.

#### Error bars

Each value was found again from the coarser mesh's spectrum, and with the gap raised by its own error bar. Its error bar is the root of the sum of the two changes' squares. That covers the sampling of the Brillouin zone alone. The last column has each value with r²SCAN+rVV10's own gap, and so shows how much it hangs on the functional. Neither covers excitons, local fields or the lattice's motion.

|  | Finer mesh | Coarser mesh | Gap raised by its error bar | ± | With no shift |
| --- | --- | --- | --- | --- | --- |
| Mean electronic permittivity after the shift | 3.590 | 3.590 | 3.584 | 0.006 | 3.769 |
| Least principal permittivity | 3.387 | 3.387 | 3.382 | 0.005 | 3.527 |
| Greatest principal permittivity | 3.765 | 3.766 | 3.759 | 0.007 | 3.975 |
| Mean index at 589 nm | 1.9823 | 1.9819 | 1.9800 | 0.0024 | 2.0591 |
| Birefringence at 589 nm without local fields | 0.1596 | 0.1595 | 0.1583 | 0.0013 | 0.2090 |
| Abbe number | 13.1 | 13.1 | 13.2 | 0.1 | 9.2 |
| Energy at which absorption first reaches 1 per µm (eV) | 3.337 | 3.359 | 3.351 | 0.026 | 2.903 |
| Absorption 0.5 eV above the least direct gap (1/µm) | 9.25 | 11.68 | 9.26 | 2.43 | 8.15 |
| Absorption 1 eV above the least direct gap (1/µm) | 26.83 | 24.95 | 28.27 | 2.37 | 23.26 |
| Ideal solar efficiency of a 500 nm film (%) | 2.04 | 1.89 | 1.96 | 0.16 | 5.66 |
| Ideal solar efficiency of a 2 µm film (%) | 2.19 | 2.03 | 2.12 | 0.18 | 6.05 |
| Solar limit of a perfect absorber with the same gap (%) | 2.45 | 2.45 | 2.36 | 0.10 | 6.69 |
| Reflectance at 589 nm (%) | 10.85 | 10.84 | 10.81 | 0.03 | 11.98 |

The error bar of HSE06's gaps is the 0.0153 eV between its two meshes, and covers the mesh alone.

#### Limits

The shift rests on HSE06. Another hybrid can give another gap, which the error bars don't cover.

The exciton's radius is too small for the hydrogen model, so its binding is only a rough size.

Local fields differ between the axes, so they can change the birefringence by far more than its error bar here. A self-consistent response to a field includes them, and this spectrum doesn't.



Further known sources of error: the limited number of empty bands.

## Carrier masses of KRb4Mg9Au4H27 (S8)

The bands are VASP's, in r²SCAN, with a Hubbard U where the polymorph has one.

The values are those of state S8, which stands for the polymorph.

### The bands

The cell, in Å, is the one relaxed in r²SCAN+rVV10, with 45 atoms. Tensors below are in its Cartesian frame, directions in square brackets are the nearest short multiples of its vectors, within 8°, and k-points are fractions of its reciprocal vectors.

```
    8.7927     0.0013    -0.0074
   -1.8068     9.0210     0.0302
   -4.0049    -1.8820     8.3953
```

The density was found in r²SCAN without spin–orbit coupling, in VASP, with plane waves to 500 eV on a 4×3×3 mesh. rVV10, which serves the forces, is left out. The density didn't settle in a first try, of 12 steps, which the time below includes. The last run stopped on the change in energy, with the density's residual still at 0.042.

VASP printed these iterations, with the energy, its change and the residuals:

```
       N       E                     dE             d eps       ncg     rms          rms(c)
DAV:   1     0.187342507801E+04    0.18734E+04   -0.73628E+04  5352   0.126E+03
DAV:   2     0.209271890169E+02   -0.18525E+04   -0.16997E+04  6620   0.543E+02
DAV:   3    -0.432853181562E+03   -0.45378E+03   -0.43387E+03  8560   0.309E+02
DAV:   4    -0.485730004806E+03   -0.52877E+02   -0.52244E+02  8424   0.147E+02
DAV:   5    -0.490557920185E+03   -0.48279E+01   -0.48188E+01  8416   0.372E+01
DAV:   6    -0.491647438848E+03   -0.10895E+01   -0.10889E+01  8888   0.113E+01    0.152E+02
DAV:   7    -0.424864392528E+03    0.66783E+02   -0.18028E+01  7520   0.352E+01    0.771E+01
DAV:   8    -0.421356825890E+03    0.35076E+01   -0.45538E+00  9424   0.117E+01    0.293E+01
DAV:   9    -0.419647556555E+03    0.17093E+01   -0.13048E+00  9096   0.789E+00    0.221E+01
DAV:  10    -0.415155475208E+03    0.44921E+01   -0.91540E+00  8952   0.271E+01    0.149E+01
DAV:  11    -0.414875296968E+03    0.28018E+00   -0.29905E+00  7904   0.648E+00    0.141E+01
DAV:  12    -0.414186730453E+03    0.68857E+00   -0.13733E+00  8544   0.107E+01    0.369E+00
DAV:  13    -0.414124477081E+03    0.62253E-01   -0.38678E-01  8280   0.360E+00    0.269E+00
DAV:  14    -0.414146737861E+03   -0.22261E-01   -0.85796E-02  8672   0.132E+00    0.350E+00
DAV:  15    -0.414144519846E+03    0.22180E-02   -0.92936E-03  9120   0.949E-01    0.330E+00
DAV:  16    -0.414154483960E+03   -0.99641E-02   -0.36344E-02  7944   0.141E+00    0.139E+00
DAV:  17    -0.414156239781E+03   -0.17558E-02   -0.15033E-02  9112   0.735E-01    0.579E-01
DAV:  18    -0.414156102704E+03    0.13708E-03   -0.12368E-03  8032   0.208E-01    0.538E-01
DAV:  19    -0.414155849953E+03    0.25275E-03   -0.10681E-04  5064   0.162E-01    0.555E-01
DAV:  20    -0.414155054658E+03    0.79529E-03   -0.27957E-03  8800   0.549E-01    0.318E-01
DAV:  21    -0.414155977109E+03   -0.92245E-03   -0.19310E-03  7312   0.243E-01    0.225E-01
DAV:  22    -0.414156114819E+03   -0.13771E-03   -0.14741E-04  5560   0.146E-01    0.251E-01
DAV:  23    -0.414156053801E+03    0.61018E-04   -0.78624E-05  4304   0.151E-01    0.252E-01
DAV:  24    -0.414155999126E+03    0.54675E-04   -0.66512E-04  7184   0.193E-01    0.424E-01
DAV:  25    -0.414156002261E+03   -0.31346E-05   -0.72126E-05  4136   0.656E-02
   1 F= -.41415600E+03 E0= -.41415600E+03  d E =-.713562E-18
```

Transport needs the bands' slopes within a few kT of each edge, which a uniform mesh smooths over where a valley is narrow. So the levels were found on a 6×6×6 mesh, and its spacing was then halved, up to three times, wherever a band bends sharply near an edge. That gave 275 distinct k-points, 112 of them on the uniform mesh. 7 valence and 5 conduction bands come within 1.2 eV of the edges, and BoltzTraP2 fitted each by a Fourier series that reaches 98 Å in real space. The density, the levels and the fit took 7210 s on 16 CPUs (Intel Xeon).

These are the levels in eV that VASP returned at the 160 k-points that come nearest to either edge, with the nearest first. V1 is the highest valence level and C1 the lowest conduction level.

| k | V3 | V2 | V1 | C1 | C2 | C3 |
| --- | --- | --- | --- | --- | --- | --- |
| (0, 0, 0) | −0.7392 | −0.4580 | 0.0962 | 3.0433 | 3.2495 | 3.6470 |
| (0, 0.083, 0) | −0.7399 | −0.4605 | 0.0937 | 3.0298 | 3.2574 | 3.6615 |
| (0, 0, 0.083) | −0.7379 | −0.4583 | 0.0901 | 3.0416 | 3.2541 | 3.6753 |
| (0, 0.083, 0.083) | −0.7386 | −0.4580 | 0.0879 | 3.0647 | 3.2401 | 3.7240 |
| (0.083, −0.25, 0.083) | −0.7221 | −0.5177 | 0.0591 | 2.9445 | 3.3013 | 3.6650 |
| (0, 0.083, −0.083) | −0.7346 | −0.4638 | 0.0874 | 2.9996 | 3.2781 | 3.6492 |
| (0, 0.25, −0.167) | −0.7007 | −0.5145 | 0.0561 | 2.9451 | 3.2420 | 3.6528 |
| (0, 0.167, 0) | −0.7417 | −0.4686 | 0.0868 | 3.0007 | 3.2707 | 3.6854 |
| (0, 0.25, −0.083) | −0.7263 | −0.4978 | 0.0718 | 2.9459 | 3.2619 | 3.6487 |
| (0.083, 0, 0) | −0.7299 | −0.4448 | 0.0849 | 3.0755 | 3.2681 | 3.6657 |
| (0.083, −0.333, 0.083) | −0.6913 | −0.5345 | 0.0493 | 2.9488 | 3.2568 | 3.6681 |
| (0.083, 0, −0.083) | −0.7381 | −0.4297 | 0.0832 | 3.0713 | 3.2779 | 3.6570 |
| (0.083, −0.083, 0) | −0.7325 | −0.4605 | 0.0831 | 3.0439 | 3.2853 | 3.6631 |
| (0.083, −0.083, −0.083) | −0.7401 | −0.4423 | 0.0820 | 3.0785 | 3.2673 | 3.6959 |
| (0.083, 0.083, 0) | −0.7265 | −0.4351 | 0.0817 | 3.0764 | 3.2709 | 3.6902 |
| (0, 0.167, −0.167) | −0.7088 | −0.4910 | 0.0651 | 2.9508 | 3.2797 | 3.6608 |
| (0, 0.167, 0.083) | −0.7354 | −0.4625 | 0.0809 | 3.0503 | 3.2548 | 3.7650 |
| (0, 0.167, −0.083) | −0.7305 | −0.4766 | 0.0808 | 2.9633 | 3.2851 | 3.6439 |
| (0.083, 0.083, −0.083) | −0.7371 | −0.4261 | 0.0796 | 3.0426 | 3.2960 | 3.6452 |
| (0.083, −0.25, 0.167) | −0.6998 | −0.5323 | 0.0422 | 2.9531 | 3.2773 | 3.6942 |
| (0, 0.333, −0.083) | −0.7190 | −0.5242 | 0.0625 | 2.9543 | 3.2086 | 3.6692 |
| (0.083, −0.333, 0) | −0.7273 | −0.5258 | 0.0584 | 2.9544 | 3.2784 | 3.6878 |
| (0, 0.25, 0) | −0.7417 | −0.4844 | 0.0773 | 2.9760 | 3.2655 | 3.6937 |
| (0.083, −0.167, 0) | −0.7360 | −0.4800 | 0.0769 | 3.0014 | 3.3040 | 3.6827 |
| (0.083, −0.167, −0.083) | −0.7436 | −0.4607 | 0.0758 | 3.0521 | 3.2822 | 3.7463 |
| (0.083, 0, 0.083) | −0.7277 | −0.4612 | 0.0754 | 3.0745 | 3.2685 | 3.7252 |
| (0.083, 0.167, 0) | −0.7201 | −0.4345 | 0.0741 | 3.0548 | 3.2821 | 3.7077 |
| (0, 0, 0.167) | −0.7269 | −0.4631 | 0.0737 | 3.0410 | 3.2619 | 3.7501 |
| (0.083, −0.083, 0.083) | −0.7291 | −0.4782 | 0.0737 | 3.0188 | 3.2984 | 3.6877 |
| (0.083, 0.167, −0.083) | −0.7356 | −0.4346 | 0.0723 | 3.0150 | 3.2963 | 3.6458 |
| (0, 0.083, −0.167) | −0.7186 | −0.4732 | 0.0714 | 2.9865 | 3.2838 | 3.6944 |
| (0, 0.083, 0.167) | −0.7309 | −0.4592 | 0.0713 | 3.0876 | 3.2423 | 3.8127 |
| (0, 0.25, 0.083) | −0.7281 | −0.4732 | 0.0708 | 3.0231 | 3.2646 | 3.7691 |
| (0.083, 0, −0.167) | −0.7365 | −0.4195 | 0.0701 | 3.0653 | 3.2907 | 3.7037 |
| (0.083, −0.083, −0.167) | −0.7433 | −0.4261 | 0.0693 | 3.1065 | 3.2627 | 3.7735 |
| (0, 0.333, 0) | −0.7285 | −0.5086 | 0.0680 | 2.9690 | 3.2244 | 3.7001 |
| (0.083, −0.25, 0) | −0.7402 | −0.5022 | 0.0679 | 2.9673 | 3.3073 | 3.6911 |
| (0.083, −0.167, 0.083) | −0.7276 | −0.4975 | 0.0678 | 2.9703 | 3.3143 | 3.6715 |
| (0.083, 0.083, −0.167) | −0.7253 | −0.4245 | 0.0664 | 3.0206 | 3.3097 | 3.6547 |
| (0.083, −0.25, −0.083) | −0.7474 | −0.4831 | 0.0664 | 3.0143 | 3.3002 | 3.7612 |
| (0, 0.167, −0.25) | −0.6915 | −0.5153 | 0.0444 | 2.9673 | 3.2562 | 3.7274 |
| (0.083, −0.167, 0.167) | −0.7160 | −0.5175 | 0.0517 | 2.9673 | 3.3016 | 3.7195 |
| (0.083, 0.25, 0) | −0.7089 | −0.4458 | 0.0642 | 3.0360 | 3.2647 | 3.7130 |
| (0, 0.167, 0.167) | −0.7295 | −0.4601 | 0.0641 | 3.0884 | 3.2590 | 3.8500 |
| (0.083, −0.417, 0) | −0.6842 | −0.5434 | 0.0509 | 2.9691 | 3.2200 | 3.6976 |
| (0.083, 0.25, −0.083) | −0.7260 | −0.4569 | 0.0630 | 3.0021 | 3.2615 | 3.6587 |
| (0, 0.417, 0) | −0.7050 | −0.5359 | 0.0612 | 2.9825 | 3.1637 | 3.7120 |
| (0, 0.333, 0.083) | −0.7158 | −0.4920 | 0.0606 | 3.0072 | 3.2359 | 3.7545 |
| (0.083, 0.167, −0.167) | −0.7109 | −0.4435 | 0.0594 | 2.9934 | 3.2947 | 3.6322 |
| (0, 0.333, −0.167) | −0.6949 | −0.5362 | 0.0458 | 2.9732 | 3.1820 | 3.6714 |
| (0, 0.5, 0) | −0.6926 | −0.5499 | 0.0587 | 2.9970 | 3.1299 | 3.7180 |
| (0.083, 0, 0.167) | −0.7187 | −0.4828 | 0.0585 | 3.0743 | 3.2726 | 3.8099 |
| (0, 0.25, −0.25) | −0.6887 | −0.5351 | 0.0342 | 2.9745 | 3.2140 | 3.7014 |
| (0.083, −0.083, 0.167) | −0.7184 | −0.5000 | 0.0574 | 3.0131 | 3.2952 | 3.7603 |
| (0.083, −0.333, 0.167) | −0.6628 | −0.5365 | 0.0305 | 2.9757 | 3.2276 | 3.6870 |
| (0.083, −0.333, −0.083) | −0.7487 | −0.5089 | 0.0562 | 2.9887 | 3.2887 | 3.7412 |
| (0.167, −0.083, −0.083) | −0.7238 | −0.4084 | 0.0554 | 3.1507 | 3.3335 | 3.6954 |
| (0, 0.417, −0.083) | −0.6984 | −0.5448 | 0.0551 | 2.9871 | 3.1475 | 3.6999 |
| (0.083, 0.333, 0) | −0.6914 | −0.4700 | 0.0549 | 3.0326 | 3.2091 | 3.7209 |
| (0.167, 0, 0) | −0.7160 | −0.4109 | 0.0547 | 3.1646 | 3.3217 | 3.7175 |
| (0.083, 0.333, −0.083) | −0.7023 | −0.4910 | 0.0541 | 3.0087 | 3.2002 | 3.6873 |
| (0, 0.417, 0.083) | −0.6998 | −0.5180 | 0.0536 | 3.0107 | 3.1739 | 3.7418 |
| (0, 0.25, 0.167) | −0.7239 | −0.4658 | 0.0534 | 3.0621 | 3.2815 | 3.8447 |
| (0.083, 0.25, 0.083) | −0.6982 | −0.4420 | 0.0533 | 3.0731 | 3.2749 | 3.7813 |
| (0.167, −0.083, 0) | −0.7231 | −0.4335 | 0.0533 | 3.1180 | 3.3473 | 3.6989 |
| (0, 0, 0.25) | −0.7063 | −0.4806 | 0.0525 | 3.0483 | 3.2620 | 3.8395 |
| (0, 0.5, 0.083) | −0.6892 | −0.5420 | 0.0517 | 3.0181 | 3.1238 | 3.7258 |
| (0, 0.083, −0.25) | −0.6985 | −0.4952 | 0.0509 | 2.9959 | 3.2708 | 3.7782 |
| (0.083, 0.25, −0.167) | −0.6951 | −0.4757 | 0.0504 | 2.9920 | 3.2441 | 3.6415 |
| (0.167, −0.167, −0.083) | −0.7266 | −0.4353 | 0.0498 | 3.1079 | 3.3523 | 3.7389 |
| (0.083, 0, −0.25) | −0.7173 | −0.4225 | 0.0495 | 3.0657 | 3.2942 | 3.7886 |
| (0.083, 0.417, 0) | −0.6719 | −0.5045 | 0.0487 | 3.0362 | 3.1531 | 3.7243 |
| (0.083, −0.417, −0.083) | −0.7198 | −0.5351 | 0.0484 | 2.9865 | 3.2381 | 3.7287 |
| (0.083, −0.083, −0.25) | −0.7281 | −0.4207 | 0.0483 | 3.1184 | 3.2738 | 3.8664 |
| (0.083, 0.417, −0.083) | −0.6814 | −0.5288 | 0.0476 | 3.0214 | 3.1548 | 3.7137 |
| (0.167, −0.167, 0) | −0.7272 | −0.4602 | 0.0475 | 3.0604 | 3.3756 | 3.7023 |
| (0.083, 0.5, 0) | −0.6626 | −0.5369 | 0.0473 | 3.0073 | 3.1623 | 3.7147 |
| (0.167, 0, −0.167) | −0.7349 | −0.3716 | 0.0470 | 3.1457 | 3.3589 | 3.6858 |
| (0.083, −0.417, 0.083) | −0.6573 | −0.5363 | 0.0406 | 2.9856 | 3.1942 | 3.6884 |
| (0.083, 0.083, −0.25) | −0.7018 | −0.4375 | 0.0464 | 3.0185 | 3.2999 | 3.7164 |
| (0.083, 0.5, −0.083) | −0.6837 | −0.5482 | 0.0454 | 3.0062 | 3.1765 | 3.7253 |
| (0.167, −0.083, 0.083) | −0.7270 | −0.4589 | 0.0436 | 3.0961 | 3.3504 | 3.7557 |
| (0.083, −0.333, −0.167) | −0.7390 | −0.4870 | 0.0430 | 3.0349 | 3.3009 | 3.8115 |
| (0.083, 0.333, 0.083) | −0.6826 | −0.4547 | 0.0428 | 3.0664 | 3.2270 | 3.7658 |
| (0.167, 0.167, 0) | −0.6925 | −0.3912 | 0.0427 | 3.1451 | 3.3375 | 3.7458 |
| (0.167, −0.167, −0.167) | −0.7382 | −0.4072 | 0.0425 | 3.1653 | 3.3266 | 3.8174 |
| (0, 0.333, 0.167) | −0.7144 | −0.4784 | 0.0422 | 3.0417 | 3.2659 | 3.8145 |
| (0.083, 0.333, −0.167) | −0.6815 | −0.5146 | 0.0411 | 3.0171 | 3.1789 | 3.6774 |
| (0.083, −0.25, 0.25) | −0.6705 | −0.5472 | 0.0210 | 2.9912 | 3.2503 | 3.7613 |
| (0.167, −0.25, −0.083) | −0.7261 | −0.4663 | 0.0407 | 3.0575 | 3.3763 | 3.7558 |
| (0.083, 0.167, −0.25) | −0.6847 | −0.4658 | 0.0397 | 2.9978 | 3.2712 | 3.6719 |
| (0.083, −0.083, 0.25) | −0.7033 | −0.5287 | 0.0389 | 3.0298 | 3.2775 | 3.8421 |
| (0.167, −0.25, 0) | −0.7171 | −0.4881 | 0.0387 | 3.0147 | 3.3869 | 3.7001 |
| (0.167, −0.333, 0) | −0.6682 | −0.5138 | 0.0289 | 2.9935 | 3.3670 | 3.6793 |
| (0.083, −0.167, 0.25) | −0.7060 | −0.5419 | 0.0325 | 2.9939 | 3.2756 | 3.7999 |
| (0.167, −0.167, 0.083) | −0.7269 | −0.4828 | 0.0379 | 3.0358 | 3.3768 | 3.7250 |
| (0, 0.417, −0.167) | −0.6865 | −0.5416 | 0.0370 | 3.0310 | 3.1213 | 3.7074 |
| (0.167, −0.333, 0.083) | −0.6265 | −0.5215 | 0.0180 | 2.9956 | 3.3382 | 3.6774 |
| (0.083, 0.417, 0.083) | −0.6650 | −0.4800 | 0.0362 | 3.0780 | 3.1515 | 3.7455 |
| (0.083, 0.5, 0.083) | −0.6516 | −0.5128 | 0.0355 | 3.0485 | 3.1381 | 3.7180 |
| (0.167, 0.167, −0.167) | −0.7055 | −0.3943 | 0.0348 | 3.0855 | 3.3453 | 3.6437 |
| (0.083, −0.417, −0.167) | −0.7296 | −0.5157 | 0.0345 | 3.0223 | 3.2583 | 3.7766 |
| (0, 0.417, 0.167) | −0.7009 | −0.4991 | 0.0342 | 3.0409 | 3.2053 | 3.7808 |
| (0.083, 0.417, −0.167) | −0.6797 | −0.5436 | 0.0339 | 3.0465 | 3.1427 | 3.7191 |
| (0.083, 0.25, 0.167) | −0.6985 | −0.4475 | 0.0331 | 3.0861 | 3.3151 | 3.8345 |
| (0.167, −0.25, 0.083) | −0.6837 | −0.5054 | 0.0288 | 2.9993 | 3.3750 | 3.6990 |
| (0, 0, 0.333) | −0.6841 | −0.5158 | 0.0328 | 3.0651 | 3.2487 | 3.8982 |
| (0, 0.5, 0.167) | −0.6881 | −0.5246 | 0.0324 | 3.0616 | 3.1242 | 3.7461 |
| (0, 0.083, −0.333) | −0.6813 | −0.5323 | 0.0313 | 3.0256 | 3.2472 | 3.8570 |
| (0.083, 0.5, −0.167) | −0.7033 | −0.5409 | 0.0312 | 3.0334 | 3.1886 | 3.7508 |
| (0.167, 0, 0.167) | −0.7065 | −0.4660 | 0.0305 | 3.1524 | 3.3196 | 3.8585 |
| (0.167, −0.333, −0.083) | −0.7021 | −0.4982 | 0.0305 | 3.0217 | 3.3785 | 3.7228 |
| (0.083, 0.25, −0.25) | −0.6710 | −0.5029 | 0.0302 | 3.0117 | 3.2135 | 3.6653 |
| (0.167, −0.083, 0.167) | −0.7158 | −0.4862 | 0.0299 | 3.0937 | 3.3387 | 3.8333 |
| (0, 0.25, 0.25) | −0.7179 | −0.4676 | 0.0294 | 3.0739 | 3.3235 | 3.8899 |
| (0, 0.5, 0.5) | −0.7302 | −0.4962 | −0.0454 | 3.0040 | 3.4435 | 3.8205 |
| (0.167, −0.417, 0) | −0.6210 | −0.5271 | 0.0205 | 3.0041 | 3.3100 | 3.6814 |
| (0.083, 0.083, −0.333) | −0.6780 | −0.4704 | 0.0260 | 3.0374 | 3.2748 | 3.7982 |
| (0, 0.167, −0.333) | −0.6834 | −0.5490 | 0.0239 | 3.0082 | 3.2313 | 3.8095 |
| (0.167, −0.167, 0.167) | −0.6973 | −0.5056 | 0.0238 | 3.0402 | 3.3549 | 3.7933 |
| (0.167, −0.333, −0.167) | −0.7136 | −0.4731 | 0.0227 | 3.0693 | 3.3796 | 3.7932 |
| (0.167, 0.333, 0) | −0.6563 | −0.4223 | 0.0222 | 3.1289 | 3.2311 | 3.7500 |
| (0, 0.333, −0.25) | −0.6878 | −0.5435 | 0.0221 | 3.0182 | 3.1589 | 3.7044 |
| (0.083, −0.333, −0.25) | −0.7297 | −0.4676 | 0.0215 | 3.0665 | 3.3348 | 3.8744 |
| (0, 0.5, 0.417) | −0.7319 | −0.4959 | −0.0386 | 3.0107 | 3.4036 | 3.8141 |
| (0.083, 0.333, 0.167) | −0.6860 | −0.4487 | 0.0209 | 3.0738 | 3.2858 | 3.8035 |
| (0.083, 0.333, −0.25) | −0.6679 | −0.5362 | 0.0200 | 3.0595 | 3.1480 | 3.6922 |
| (0, 0.417, 0.5) | −0.7237 | −0.5043 | −0.0408 | 3.0125 | 3.4176 | 3.8231 |
| (0.083, −0.417, 0.167) | −0.6455 | −0.5193 | 0.0195 | 3.0323 | 3.1699 | 3.7008 |
| (0, 0.167, 0.333) | −0.6976 | −0.4922 | 0.0189 | 3.0947 | 3.3058 | 3.9153 |
| (0.083, 0.167, −0.333) | −0.6659 | −0.5034 | 0.0188 | 3.0272 | 3.2416 | 3.7412 |
| (0, 0.333, 0.25) | −0.7171 | −0.4728 | 0.0172 | 3.0501 | 3.3268 | 3.8574 |
| (0.167, 0.333, −0.167) | −0.6549 | −0.4762 | 0.0170 | 3.0897 | 3.2255 | 3.7079 |
| (0.167, −0.25, 0.167) | −0.6369 | −0.5224 | 0.0132 | 3.0158 | 3.3445 | 3.7495 |
| (0.167, 0.5, 0) | −0.6140 | −0.5027 | 0.0158 | 3.0469 | 3.2419 | 3.7076 |
| (0, 0, 0.5) | −0.6418 | −0.6080 | 0.0150 | 3.0986 | 3.2148 | 3.9274 |
| (0.167, 0.167, 0.167) | −0.6855 | −0.4281 | 0.0144 | 3.1506 | 3.3763 | 3.8471 |
| (0.083, −0.167, 0.333) | −0.6646 | −0.5688 | 0.0142 | 3.0425 | 3.2528 | 3.8670 |
| (0.083, 0.417, 0.167) | −0.6693 | −0.4621 | 0.0130 | 3.0805 | 3.2145 | 3.7668 |
| (0.083, 0.5, 0.167) | −0.6525 | −0.4882 | 0.0126 | 3.0957 | 3.1393 | 3.7302 |
| (0.083, −0.417, −0.25) | −0.7234 | −0.4949 | 0.0124 | 3.0479 | 3.3029 | 3.8281 |
| (0, 0.25, −0.333) | −0.6902 | −0.5570 | 0.0118 | 3.0215 | 3.2001 | 3.7718 |
| (0.083, 0.417, −0.25) | −0.6849 | −0.5439 | 0.0118 | 3.0850 | 3.1433 | 3.7372 |
| (0, 0.417, −0.25) | −0.6879 | −0.5319 | 0.0115 | 3.0713 | 3.1286 | 3.7316 |
| (0.083, 0.083, −0.417) | −0.6556 | −0.5234 | 0.0110 | 3.0702 | 3.2490 | 3.8583 |
| (0.25, −0.167, −0.083) | −0.7026 | −0.3930 | 0.0098 | 3.2123 | 3.4498 | 3.7396 |
| (0.167, 0, −0.333) | −0.6948 | −0.3790 | 0.0097 | 3.1338 | 3.3534 | 3.8183 |
| (0, 0.417, −0.417) | −0.7263 | −0.5148 | −0.0333 | 3.0229 | 3.3373 | 3.8006 |
| (0.167, 0.25, −0.25) | −0.6546 | −0.4586 | 0.0092 | 3.0909 | 3.2505 | 3.6717 |
| (0.167, 0.5, −0.167) | −0.6432 | −0.5338 | 0.0091 | 3.0498 | 3.2916 | 3.7412 |
| (0.083, −0.333, 0.25) | −0.6451 | −0.5332 | 0.0065 | 3.0231 | 3.2111 | 3.7361 |
| (0.083, 0.5, 0.5) | −0.6985 | −0.4841 | −0.0513 | 3.0233 | 3.4613 | 3.8127 |
| (0.083, 0.5, −0.25) | −0.7102 | −0.5241 | 0.0088 | 3.0540 | 3.2293 | 3.7836 |
| (0, 0.417, 0.25) | −0.7104 | −0.4861 | 0.0083 | 3.0416 | 3.2815 | 3.8156 |
| (0, 0.167, −0.417) | −0.6729 | −0.5844 | 0.0082 | 3.0555 | 3.2243 | 3.8682 |
| (0.167, −0.167, 0.25) | −0.6414 | −0.5287 | 0.0078 | 3.0732 | 3.3254 | 3.8603 |
| (0.167, −0.417, 0.083) | −0.5986 | −0.5101 | 0.0077 | 3.0277 | 3.2764 | 3.6809 |
| (0.25, −0.167, 0) | −0.6982 | −0.4152 | 0.0071 | 3.1688 | 3.4692 | 3.7385 |
| (0.083, 0.417, 0.417) | −0.6992 | −0.4846 | −0.0481 | 3.0252 | 3.4578 | 3.7911 |
| (0.083, 0.5, 0.417) | −0.6961 | −0.4731 | −0.0522 | 3.0258 | 3.4435 | 3.7954 |

BoltzTraP2 returned 0.0962 eV for the valence band's top and 2.9359 eV for the conduction band's bottom. Their difference is a gap of 2.840 eV, against 2.831 eV in the run that relaxed the cell, which had rVV10 and other settings. A semilocal gap is too narrow, and a hybrid functional widens it by mixing in exact exchange. In separate runs in our DFT code, the dielectric-dependent hybrid of r²SCAN made this state's gap 1.544 eV wider than r²SCAN did, so for transport the two sides were moved that much further apart. That matters only for carriers that heat excites across it, and leaves the masses as they are.

A series can swing between its points, so 32 further k-points beside the edges were calculated and kept out of the fit:

| k | V1 calculated | V1 fitted | C1 calculated | C1 fitted |
| --- | --- | --- | --- | --- |
| (−0.005, 0.007, 0.012) | 0.0961 | 0.0961 | 3.0436 | 3.0436 |
| (0.026, −0.019, 0.009) | 0.0948 | 0.0947 | 3.0435 | 3.0434 |
| (0.016, 0.047, −0.032) | 0.0942 | 0.0942 | 3.0332 | 3.0333 |
| (0.068, −0.038, −0.059) | 0.0880 | 0.0880 | 3.0661 | 3.0660 |
| (−0.005, 0.007, 0.178) | 0.0712 | 0.0712 | 3.0462 | 3.0463 |
| (0.026, −0.019, 0.175) | 0.0687 | 0.0687 | 3.0325 | 3.0324 |
| (0.016, 0.047, 0.135) | 0.0786 | 0.0785 | 3.0702 | 3.0702 |
| (0.068, −0.038, 0.108) | 0.0749 | 0.0749 | 3.0378 | 3.0381 |
| (−0.005, 0.174, 0.012) | 0.0860 | 0.0860 | 3.0033 | 3.0033 |
| (0.026, 0.148, 0.009) | 0.0869 | 0.0869 | 3.0235 | 3.0235 |
| (0.016, 0.214, −0.032) | 0.0803 | 0.0803 | 2.9765 | 2.9763 |
| (0.068, 0.129, −0.059) | 0.0811 | 0.0812 | 3.0237 | 3.0236 |
| (−0.005, 0.174, −0.155) | 0.0668 | 0.0668 | 2.9481 | 2.9482 |
| (0.026, 0.148, −0.158) | 0.0692 | 0.0691 | 2.9636 | 2.9639 |
| (0.016, 0.214, −0.198) | 0.0530 | 0.0531 | 2.9527 | 2.9523 |
| (0.068, 0.129, −0.226) | 0.0516 | 0.0515 | 2.9907 | 2.9912 |
| (−0.005, 0.341, 0.012) | 0.0671 | 0.0671 | 2.9713 | 2.9713 |
| (0.026, 0.315, 0.009) | 0.0679 | 0.0679 | 2.9874 | 2.9870 |
| (0.016, 0.381, −0.032) | 0.0627 | 0.0627 | 2.9766 | 2.9763 |
| (0.068, 0.295, −0.059) | 0.0630 | 0.0630 | 2.9954 | 2.9952 |
| (−0.005, 0.341, −0.155) | 0.0476 | 0.0475 | 2.9709 | 2.9708 |
| (0.026, 0.315, −0.158) | 0.0508 | 0.0508 | 2.9707 | 2.9700 |
| (0.016, 0.381, −0.198) | 0.0326 | 0.0326 | 3.0277 | 3.0308 |
| (0.068, 0.295, −0.226) | 0.0332 | 0.0332 | 3.0113 | 3.0125 |
| (−0.005, −0.493, 0.012) | 0.0586 | 0.0586 | 2.9972 | 2.9972 |
| (0.026, 0.481, 0.009) | 0.0573 | 0.0573 | 3.0019 | 3.0015 |
| (0.016, −0.453, −0.032) | 0.0583 | 0.0584 | 2.9912 | 2.9914 |
| (0.068, 0.462, −0.059) | 0.0508 | 0.0509 | 3.0106 | 3.0099 |
| (0.162, −0.326, 0.012) | 0.0308 | 0.0309 | 2.9885 | 2.9886 |
| (0.193, −0.352, 0.009) | 0.0136 | 0.0136 | 3.0146 | 3.0143 |
| (0.183, −0.286, −0.032) | 0.0289 | 0.0288 | 3.0273 | 3.0267 |
| (0.235, −0.371, −0.059) | −0.0066 | −0.0067 | 3.0672 | 3.0673 |

Over all the bands, weighted by how near each level is to its edge, the root mean square miss is 0.4 meV. The series overshoots the calculated edges by 9 meV at most.

### Valleys and band edges

A valley is a minimum of a band's distance from the gap. Minima with a barrier of under 15 meV between them count as one valley, which is placed at a point of symmetry if it holds one, and its depth is that of its lowest point. These lie within 0.3 eV of their edge. Copies are those that symmetry makes, less any that are joined in that way, and more copies or bands hold more carriers at the same energy.

| Carriers | k | Depth (eV) | Copies | Bands |
| --- | --- | --- | --- | --- |
| holes | (0, 0, 0) | 0.000 | 1 | 1 |
| electrons | (0.042, −0.271, 0.104) | 0.000 | 2 | 1 |
| electrons | (0, 0.5, 0.5) | 0.068 | 1 | 1 |
| electrons | (−0.021, 0.479, −0.146) | 0.174 | 2 | 1 |

The highest valence band is 0.29 eV wide among the calculated points, and the lowest conduction band 0.61 eV.

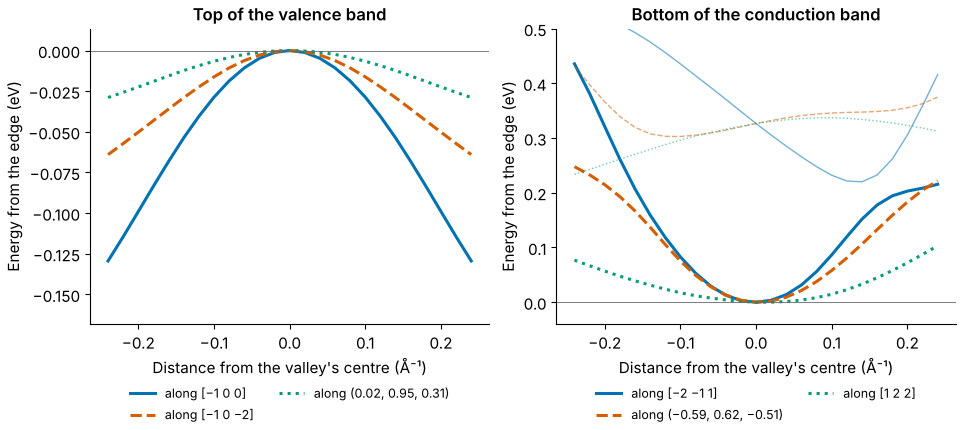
The interpolated bands of KRb4Mg9Au4H27 (S8) near each edge, in r²SCAN, along the three principal axes of that side's conductivity. Thick lines are the band at the edge, and thin ones any of the next three that come into view. The two panels have their own scales.

The band at the holes' edge, in eV from that edge, through k = (0, 0, 0):

| Distance (Å⁻¹) | Along [−1 0 0] | Along [−1 0 −2] | Along (0.02, 0.95, 0.31) |
| --- | --- | --- | --- |
| −0.24 | −0.1294 | −0.0640 | −0.0289 |
| −0.22 | −0.1145 | −0.0572 | −0.0257 |
| −0.20 | −0.0990 | −0.0502 | −0.0224 |
| −0.18 | −0.0834 | −0.0431 | −0.0190 |
| −0.16 | −0.0682 | −0.0360 | −0.0156 |
| −0.14 | −0.0537 | −0.0290 | −0.0123 |
| −0.12 | −0.0405 | −0.0224 | −0.0093 |
| −0.10 | −0.0287 | −0.0162 | −0.0066 |
| −0.08 | −0.0187 | −0.0107 | −0.0043 |
| −0.06 | −0.0107 | −0.0062 | −0.0024 |
| −0.04 | −0.0048 | −0.0028 | −0.0011 |
| −0.02 | −0.0012 | −0.0007 | −0.0003 |
| 0.00 | 0.0000 | 0.0000 | 0.0000 |
| 0.02 | −0.0012 | −0.0007 | −0.0003 |
| 0.04 | −0.0048 | −0.0028 | −0.0011 |
| 0.06 | −0.0107 | −0.0062 | −0.0024 |
| 0.08 | −0.0187 | −0.0107 | −0.0043 |
| 0.10 | −0.0287 | −0.0162 | −0.0066 |
| 0.12 | −0.0405 | −0.0224 | −0.0093 |
| 0.14 | −0.0537 | −0.0290 | −0.0123 |
| 0.16 | −0.0682 | −0.0360 | −0.0156 |
| 0.18 | −0.0834 | −0.0431 | −0.0190 |
| 0.20 | −0.0990 | −0.0502 | −0.0224 |
| 0.22 | −0.1145 | −0.0572 | −0.0257 |
| 0.24 | −0.1294 | −0.0640 | −0.0289 |

Its rise is its mean move away from the gap at ±0.04 Å⁻¹, and a parabola has m/mₑ = 3.81 eV Å² × k² over that rise. These masses are the fitted series' at this one point, and the next section's average over all the warm carriers.

| Along | Rise (meV) | Mass (mₑ) |
| --- | --- | --- |
| [−1 0 0] | 4.80 | 1.3 |
| [−1 0 −2] | 2.80 | 2.2 |
| (0.02, 0.95, 0.31) | 1.10 | 5.5 |

The band at the electrons' edge, in eV from that edge, through k = (0.042, −0.271, 0.104):

| Distance (Å⁻¹) | Along [−2 −1 1] | Along (−0.59, 0.62, −0.51) | Along [1 2 2] |
| --- | --- | --- | --- |
| −0.24 | 0.4357 | 0.2477 | 0.0769 |
| −0.22 | 0.3814 | 0.2328 | 0.0667 |
| −0.20 | 0.3211 | 0.2148 | 0.0569 |
| −0.18 | 0.2615 | 0.1930 | 0.0476 |
| −0.16 | 0.2071 | 0.1669 | 0.0391 |
| −0.14 | 0.1594 | 0.1371 | 0.0312 |
| −0.12 | 0.1183 | 0.1055 | 0.0238 |
| −0.10 | 0.0829 | 0.0753 | 0.0172 |
| −0.08 | 0.0532 | 0.0492 | 0.0119 |
| −0.06 | 0.0296 | 0.0284 | 0.0076 |
| −0.04 | 0.0128 | 0.0131 | 0.0042 |
| −0.02 | 0.0030 | 0.0036 | 0.0015 |
| 0.00 | 0.0000 | 0.0000 | 0.0000 |
| 0.02 | 0.0036 | 0.0020 | 0.0000 |
| 0.04 | 0.0139 | 0.0093 | 0.0013 |
| 0.06 | 0.0315 | 0.0214 | 0.0040 |
| 0.08 | 0.0561 | 0.0378 | 0.0083 |
| 0.10 | 0.0865 | 0.0580 | 0.0146 |
| 0.12 | 0.1198 | 0.0810 | 0.0229 |
| 0.14 | 0.1519 | 0.1063 | 0.0330 |
| 0.16 | 0.1777 | 0.1327 | 0.0447 |
| 0.18 | 0.1944 | 0.1588 | 0.0578 |
| 0.20 | 0.2031 | 0.1832 | 0.0721 |
| 0.22 | 0.2085 | 0.2047 | 0.0874 |
| 0.24 | 0.2156 | 0.2222 | 0.1031 |

Its rises and masses are found in the same way.

| Along | Rise (meV) | Mass (mₑ) |
| --- | --- | --- |
| [−2 −1 1] | 13.35 | 0.46 |
| (−0.59, 0.62, −0.51) | 11.20 | 0.54 |
| [1 2 2] | 2.75 | 2.2 |

### Effective masses

The mass that counts for conduction averages over every valley and band that the carriers occupy. With one time τ between collisions, σ = ne²τ/m, so the calculated σ/τ and n give the tensor 1/m without any knowledge of τ.

For holes at 300 K, BoltzTraP2 returned these densities and conductivities, with σ/τ in 10¹⁶ S/(m s):

| Fermi level into the band (eV) | Holes per cm³ | xx | xy | xz | yy | yz | zz |
| --- | --- | --- | --- | --- | --- | --- | --- |
| −0.240 | 1.29×10¹⁶ | 0.0222 | 0.0001 | −0.0014 | 0.0035 | −0.0019 | 0.0088 |
| −0.220 | 2.80×10¹⁶ | 0.0481 | 0.0003 | −0.0030 | 0.0075 | −0.0042 | 0.0191 |
| −0.200 | 6.07×10¹⁶ | 0.1041 | 0.0007 | −0.0066 | 0.0162 | −0.0090 | 0.0415 |
| −0.180 | 1.32×10¹⁷ | 0.2257 | 0.0014 | −0.0143 | 0.0351 | −0.0195 | 0.0899 |
| −0.160 | 2.85×10¹⁷ | 0.4891 | 0.0031 | −0.0309 | 0.0761 | −0.0422 | 0.1949 |
| −0.140 | 6.17×10¹⁷ | 1.0592 | 0.0066 | −0.0669 | 0.1649 | −0.0915 | 0.4219 |
| −0.120 | 1.34×10¹⁸ | 2.2918 | 0.0143 | −0.1447 | 0.3566 | −0.1979 | 0.9126 |
| −0.100 | 2.89×10¹⁸ | 4.9481 | 0.0309 | −0.3124 | 0.7691 | −0.4269 | 1.9690 |
| −0.080 | 6.21×10¹⁸ | 10.6352 | 0.0659 | −0.6714 | 1.6497 | −0.9163 | 4.2256 |
| −0.060 | 1.33×10¹⁹ | 22.6439 | 0.1382 | −1.4294 | 3.4973 | −1.9448 | 8.9676 |
| −0.040 | 2.78×10¹⁹ | 47.3087 | 0.2795 | −2.9850 | 7.2438 | −4.0374 | 18.6087 |
| −0.020 | 5.67×10¹⁹ | 95.4147 | 0.5248 | −6.0111 | 14.3794 | −8.0427 | 37.0272 |

Between those rows, the 1.0×10¹⁷ holes per cm³ of a net doping of 10¹⁷ have this σ/τ, in the same unit:

```
    0.171640     0.001076    -0.010837
    0.001076     0.026726    -0.014828
   -0.010837    -0.014828     0.068390
```

Dividing by ne²/mₑ = 0.2818, also in that unit, gives 1/m in 1/mₑ:

```
    0.60910     0.00382    -0.03846
    0.00382     0.09484    -0.05262
   -0.03846    -0.05262     0.24270
```

Its principal masses are 1.6 along [1 0 0], 3.9 along [1 0 2] and 13 along (0.02, 0.95, 0.31). The conductivity mass of grains side by side is their harmonic mean, 3.17 mₑ. The Fermi level lies 0.187 eV from the edge, inside the gap, where one parabolic band of free electrons would hold 1.81×10¹⁶ per cm³. The density-of-states mass is therefore (1.00×10¹⁷/1.81×10¹⁶)^(2/3) = 3.13 mₑ.

With four different tenths of the k-points left out of the fit, though never the two at the edges, the conductivity mass is 3.163, 3.168, 3.169 and 3.171. Its largest change, 0.0056 mₑ, is taken as the error from the sampling.

For electrons at 300 K, BoltzTraP2 returned these densities and conductivities, with σ/τ in 10¹⁶ S/(m s):

| Fermi level into the band (eV) | Electrons per cm³ | xx | xy | xz | yy | yz | zz |
| --- | --- | --- | --- | --- | --- | --- | --- |
| −0.210 | 1.36×10¹⁶ | 0.0654 | 0.0070 | −0.0018 | 0.0442 | −0.0231 | 0.0309 |
| −0.190 | 2.95×10¹⁶ | 0.1418 | 0.0153 | −0.0039 | 0.0958 | −0.0500 | 0.0670 |
| −0.170 | 6.40×10¹⁶ | 0.3072 | 0.0331 | −0.0084 | 0.2076 | −0.1083 | 0.1451 |
| −0.150 | 1.39×10¹⁷ | 0.6656 | 0.0717 | −0.0183 | 0.4497 | −0.2347 | 0.3144 |
| −0.130 | 3.00×10¹⁷ | 1.4410 | 0.1551 | −0.0396 | 0.9734 | −0.5080 | 0.6805 |
| −0.110 | 6.50×10¹⁷ | 3.1156 | 0.3351 | −0.0856 | 2.1038 | −1.0979 | 1.4708 |
| −0.090 | 1.40×10¹⁸ | 6.7167 | 0.7216 | −0.1844 | 4.5316 | −2.3646 | 3.1680 |
| −0.070 | 3.00×10¹⁸ | 14.3913 | 1.5417 | −0.3943 | 9.6922 | −5.0558 | 6.7749 |
| −0.050 | 6.37×10¹⁸ | 30.4503 | 3.2428 | −0.8308 | 20.4300 | −10.6496 | 14.2774 |
| −0.030 | 1.32×10¹⁹ | 62.8904 | 6.6165 | −1.7009 | 41.8668 | −21.7922 | 29.2444 |
| −0.010 | 2.63×10¹⁹ | 124.5700 | 12.7977 | −3.3110 | 81.6608 | −42.3799 | 56.9868 |
| +0.010 | 4.95×10¹⁹ | 232.0260 | 22.8417 | −5.9724 | 147.8600 | −76.2905 | 102.9860 |
| +0.030 | 8.70×10¹⁹ | 401.3550 | 36.9190 | −9.8046 | 243.9380 | −124.4710 | 169.2010 |

Between those rows, the 1.0×10¹⁷ electrons per cm³ of a net doping of 10¹⁷ have this σ/τ, in the same unit:

```
    0.4797     0.0517    -0.0132
    0.0517     0.3241    -0.1692
   -0.0132    -0.1692     0.2266
```

Dividing by ne²/mₑ = 0.2818, also in that unit, gives 1/m in 1/mₑ:

```
    1.702     0.183    -0.047
    0.183     1.150    -0.600
   -0.047    -0.600     0.804
```

Its principal masses are 0.54 along [2 1 −1], 0.68 along (−0.60, 0.62, −0.51) and 2.9 along [1 2 2]. The conductivity mass of grains side by side is their harmonic mean, 0.820 mₑ. The Fermi level lies 0.158 eV from the edge, inside the gap, where one parabolic band of free electrons would hold 5.46×10¹⁶ per cm³. The density-of-states mass is therefore (1.00×10¹⁷/5.46×10¹⁶)^(2/3) = 1.50 mₑ.

With four different tenths of the k-points left out of the fit, though never the two at the edges, the conductivity mass is 0.8152, 0.8191, 0.8173 and 0.8168. Its largest change, 0.0052 mₑ, is taken as the error from the sampling. BoltzTraP2's four fits and sums, for both carriers, took 12 s on 4 CPUs (AMD EPYC).

Hotter carriers reach further from the edge, where a band is no longer a parabola and other valleys begin:

| Carriers | T (K) | Lightest | Middle | Heaviest | Conductivity mass | Density-of-states mass |
| --- | --- | --- | --- | --- | --- | --- |
| holes | 300 | 1.63 | 3.91 | 12.8 | 3.17 | 3.13 |
| holes | 600 | 2.29 | 6.97 | 18.4 | 4.72 | 3.26 |
| holes | 900 | 3.03 | 10.3 | 23.4 | 6.39 | 3.11 |
| electrons | 300 | 0.545 | 0.679 | 2.87 | 0.820 | 1.50 |
| electrons | 600 | 0.653 | 1.08 | 4.50 | 1.12 | 1.73 |
| electrons | 900 | 0.724 | 1.51 | 6.40 | 1.36 | 1.83 |

### The undoped crystal

A band holds carriers as N = 2(m kT/2πħ²)^(3/2) levels at its edge would, with m the density-of-states mass above. Heat then excites nᵢ = √(N_c N_v) exp(−E_g/2kT) of each kind. The gap is 2.840 + 1.544 = 4.384 eV, with the correction from the dielectric-dependent hybrid of r²SCAN, and is kept at its value for atoms at rest. Hybrids differ in how much exact exchange they mix in, and so in the gap. In the calculation of this polymorph's optics, HSE06 widens it by 3.268 − 2.830 = 0.438 eV. That would multiply nᵢ at 300 K by exp((1.544 − 0.438) eV/2kT), which is about 1.9×10⁹, and shows how uncertain nᵢ is.

| T (K) | N_c (per cm³) | N_v (per cm³) | E_g/2kT | nᵢ (per cm³) | Fermi level above the valence top (eV) |
| --- | --- | --- | --- | --- | --- |
| 300 | 4.60×10¹⁹ | 1.39×10²⁰ | 84.79 | 1.20×10⁻¹⁷ | 2.206 |
| 600 | 1.61×10²⁰ | 4.17×10²⁰ | 42.39 | 101 | 2.216 |
| 900 | 3.22×10²⁰ | 7.15×10²⁰ | 28.26 | 2.55×10⁸ | 2.223 |

### The Hall effect

With one kind of carrier alone, a Hall measurement gives n/r in place of the carriers' density n. With one time between collisions, the factor r is 1 for a single parabolic band, and departs from it where bands are warped or where light and heavy carriers conduct together. The sums were taken on a mesh of 63×55×63. For each carrier, S is the sum of v²(−∂f/∂E) along an axis, in 1/mₑ, and A is that of the slopes times the band's curvature in the plane of two axes, in 1/mₑ². For a field along axis 3, r₃ = A₁₂/(S₁S₂), and likewise for the others. None is given where the carriers would have to move along an axis with a mass over 3, since they would hop. A time that changes with energy would raise r. The fit and these sums took 8 s on 16 CPUs (AMD EPYC).

For electrons, axes 1, 2 and 3 lie along [−2 −1 1], (−0.60, 0.62, −0.51) and [1 2 2].

| T (K) | Per cm³ | S₁ | S₂ | S₃ | A₂₃ | A₁₃ | A₁₂ | r₁ | r₂ | r₃ |
| --- | --- | --- | --- | --- | --- | --- | --- | --- | --- | --- |
| 300 | 10¹⁷ | 1.835 | 1.472 | 0.3483 | 0.5071 | 0.6439 | 2.692 | 0.99 | 1.01 | 1.00 |
| 300 | 10¹⁹ | 1.817 | 1.456 | 0.3438 | 0.4941 | 0.6287 | 2.633 | 0.99 | 1.01 | 1.00 |
| 300 | 10²⁰ | 1.662 | 1.309 | 0.3048 | 0.3894 | 0.5048 | 2.139 | 0.98 | 1.00 | 0.99 |
| 600 | 10¹⁷ | 1.417 | 1.039 | 0.2237 | 0.2575 | 0.3433 | 1.440 | 1.11 | 1.08 | 1.02 |
| 600 | 10¹⁹ | 1.410 | 1.032 | 0.2215 | 0.2532 | 0.3381 | 1.419 | 1.11 | 1.08 | 1.02 |
| 600 | 10²⁰ | 1.350 | 0.9689 | 0.2032 | 0.2181 | 0.2957 | 1.241 | 1.12 | 1.08 | 1.01 |
| 900 | 10¹⁷ | 1.209 | 0.8334 | 0.1593 | 0.1569 | 0.2163 | 0.9336 | 1.20 | 1.12 | 1.02 |
| 900 | 10¹⁹ | 1.205 | 0.8299 | 0.1582 | 0.1552 | 0.2141 | 0.9245 | 1.20 | 1.12 | 1.02 |
| 900 | 10²⁰ | 1.176 | 0.8000 | 0.1489 | 0.1402 | 0.1954 | 0.8486 | 1.20 | 1.12 | 1.01 |

### Limits

A mass's error bar is its largest change when a tenth of the k-points is left out of the fit. That covers the sampling alone, and not the functional or the model. Spin–orbit coupling is left out of S8, though heavy elements make up much of a band edge in the run that relaxed the cell, so that side's mass is uncertain. No Boltzmann mobility is given for holes. The holes' conductivity mass is over 3 electron masses, so they would go only about an atomic spacing between collisions, and band transport doesn't describe them. No Boltzmann mobility is given for electrons. It would need the static permittivity and the elastic constants of this cell from DFT. Whether the crystal can be doped is a question for its defects.

